# Simulated properties of NaLi6Cr8CuO28, polymorph S38

The nominal charges in NaLi6Cr8CuO28 are Na +1, Li +1, Cr +6, Cu +1 and O -2. A structure search gave the polymorphs and their orderings their names. “The learned potential” is the interatomic potential of that search. Our DFT code, like VASP, is a plane-wave DFT code. These logs supplement a report on the compound, whose other calculations supply the inputs that aren't derived here.

S38, an ordered state, as relaxed in r²SCAN+rVV10 with no U, in fractional coordinates:
P1; a 6.648, b 7.684, c 11.507, α 105.7, β 103.3, γ 97.9
Na 0.387 0.014 0.346
Li 0.426 0.248 0.839
Li 0.906 0.566 0.336
Li 0.095 0.255 0.187
Li 0.917 0.770 0.815
Li 0.581 0.688 0.155
Li 0.113 0.429 0.706
Cr 0.063 0.962 0.596
Cr 0.045 0.642 0.096
Cr 0.433 0.588 0.401
Cr 0.452 0.817 0.876
Cr 0.586 0.382 0.626
Cr 0.525 0.220 0.090
Cr 0.917 0.161 0.398
Cr 0.973 0.231 0.906
Cu 0.597 0.970 0.664
O 0.033 0.799 0.471
O 0.955 0.688 0.970
O 0.461 0.800 0.487
O 0.550 0.745 0.990
O 0.215 0.700 0.800
O 0.094 0.135 0.323
O 0.286 0.754 0.165
O 0.439 0.407 0.721
O 0.027 0.164 0.555
O 0.442 0.050 0.942
O 0.603 0.808 0.781
O 0.190 0.510 0.313
O 0.894 0.685 0.188
O 0.304 0.004 0.686
O 0.585 0.164 0.569
O 0.501 0.405 0.053
O 0.859 0.360 0.414
O 0.010 0.046 0.937
O 0.727 0.203 0.827
O 0.596 0.583 0.316
O 0.769 0.227 0.156
O 0.886 0.911 0.667
O 0.475 0.451 0.498
O 0.038 0.400 0.053
O 0.131 0.290 0.827
O 0.713 0.995 0.329
O 0.377 0.182 0.178
O 0.825 0.497 0.695
Na has 6 O at 2.25–2.62 Å; Li has 5 or 6 O at 1.95–2.33 Å; Cr has 4 O at 1.59–1.78 Å; Cu has 6 O at 2.01–2.12 Å.
By those neighbours, no two Na share an anion; the Li polyhedra share corners and edges with one another and form isolated groups; the Cr polyhedra share corners with one another and form isolated groups; no two Cu share an anion. All the bonds between cations and anions together form a three-dimensional network.

A calculation below may use another cell or other axes, or relax the structure again.

## Charges and bonding of NaLi6Cr8CuO28 in polymorph S38

It is one ordered structure, in space group P1.

Bader's analysis divides space at the surfaces across which the electron density has no gradient, so that each nucleus has a basin. The basins were found in the density of all electrons, rebuilt from the projector-augmented waves, with the weights of Yu and Trinkle in critic2. The smooth valence density was then added up in them, since a grid can't resolve the cusps at the nuclei.

The cell has 44 atoms, and these vectors in Å, which fix the axes x, y and z and all fractional coordinates: a₁ = (6.6483, 0.0039, -0.0024); a₂ = (-1.0581, 7.6110, -0.0251); a₃ = (-2.6386, -3.4745, 10.6476). The density is that of r²SCAN+rVV10 in VASP at 600 eV, on a 3×3×2 mesh of k-points, and is tabulated on a grid of 120×144×192 points.

```
       N       E                     dE             d eps       ncg     rms          rms(c)
DAV:   1    -0.458936214837E+03   -0.45894E+03   -0.10791E+02  6992   0.702E+01    0.788E+01
DAV:   2    -0.651106347283E+03   -0.19217E+03   -0.59936E+02  7520   0.316E+02    0.488E+02
DAV:   3    -0.647612079006E+03    0.34943E+01   -0.31742E+02  7760   0.976E+01    0.399E+02
DAV:   4    -0.633064625154E+03    0.14547E+02   -0.49323E+02  7344   0.152E+02    0.245E+02
DAV:   5    -0.485048001227E+03    0.14802E+03   -0.26312E+02  7000   0.257E+02    0.101E+02
DAV:   6    -0.445027936916E+03    0.40020E+02   -0.13267E+02  7448   0.997E+01    0.432E+01
DAV:   7    -0.430586766134E+03    0.14441E+02   -0.24724E+01  7168   0.727E+01    0.245E+01
DAV:   8    -0.427654695484E+03    0.29321E+01   -0.55778E+00  7528   0.241E+01    0.208E+01
DAV:   9    -0.425772490191E+03    0.18822E+01   -0.13756E+00  7648   0.125E+01    0.188E+01
DAV:  10    -0.423563190877E+03    0.22093E+01   -0.94655E-01  7392   0.931E+00    0.165E+01
DAV:  11    -0.421285417798E+03    0.22778E+01   -0.11117E+00  7824   0.954E+00    0.140E+01
DAV:  12    -0.419316924625E+03    0.19685E+01   -0.11219E+00  7656   0.126E+01    0.115E+01
DAV:  13    -0.418761597008E+03    0.55533E+00   -0.77601E-01  7680   0.754E+00    0.108E+01
DAV:  14    -0.418467320573E+03    0.29428E+00   -0.31786E-01  7664   0.479E+00    0.902E+00
DAV:  15    -0.417531889220E+03    0.93543E+00   -0.24285E-01  7368   0.109E+01    0.669E+00
DAV:  16    -0.416812427311E+03    0.71946E+00   -0.77417E-01  7096   0.127E+01    0.416E+00
DAV:  17    -0.416915937069E+03   -0.10351E+00   -0.53900E-01  7424   0.443E+00    0.416E+00
DAV:  18    -0.416770286256E+03    0.14565E+00   -0.19984E-01  6728   0.521E+00    0.332E+00
DAV:  19    -0.416796687917E+03   -0.26402E-01   -0.50883E-02  7328   0.201E+00    0.343E+00
DAV:  20    -0.416784530057E+03    0.12158E-01   -0.61362E-02  7488   0.253E+00    0.314E+00
DAV:  21    -0.416739932859E+03    0.44597E-01   -0.50091E-02  7648   0.215E+00    0.223E+00
DAV:  22    -0.416759739381E+03   -0.19807E-01   -0.28083E-01  7176   0.563E+00    0.272E+00
DAV:  23    -0.416747839614E+03    0.11900E-01   -0.74327E-02  7568   0.144E+00    0.222E+00
DAV:  24    -0.416731672180E+03    0.16167E-01   -0.66668E-03  7520   0.757E-01    0.176E+00
DAV:  25    -0.416711374545E+03    0.20298E-01   -0.37004E-02  7552   0.166E+00    0.764E-01
DAV:  26    -0.416712826598E+03   -0.14521E-02   -0.15511E-02  7616   0.828E-01    0.644E-01
DAV:  27    -0.416712098883E+03    0.72771E-03   -0.20665E-03  6504   0.483E-01    0.562E-01
DAV:  28    -0.416711326972E+03    0.77191E-03   -0.73370E-04  7224   0.210E-01    0.489E-01
DAV:  29    -0.416711152172E+03    0.17480E-03   -0.16594E-04  6064   0.110E-01    0.459E-01
DAV:  30    -0.416710063318E+03    0.10889E-02   -0.10200E-03  7528   0.294E-01    0.314E-01
DAV:  31    -0.416709440520E+03    0.62280E-03   -0.10964E-03  7224   0.310E-01    0.183E-01
DAV:  32    -0.416709463689E+03   -0.23169E-04   -0.58942E-04  7216   0.180E-01    0.160E-01
DAV:  33    -0.416709360837E+03    0.10285E-03   -0.15752E-03  6528   0.355E-01    0.120E-01
DAV:  34    -0.416709293097E+03    0.67740E-04   -0.35542E-04  6144   0.133E-01    0.784E-02
DAV:  35    -0.416709234650E+03    0.58448E-04   -0.65636E-05  3744   0.824E-02    0.467E-02
DAV:  36    -0.416709216422E+03    0.18227E-04   -0.82340E-05  4032   0.615E-02    0.216E-02
DAV:  37    -0.416709213867E+03    0.25551E-05   -0.40083E-05  3688   0.494E-02
   1 F= -.41670921E+03 E0= -.41670921E+03  d E =-.119427E-61
```

This is critic2's table, with the atoms in order of atomic number. Volumes are in bohr³, each of 0.14818 Å³. The last column has the valence electrons in each basin, and the columns cp, ncp and mult, which label the sites, aren't used. Nor are Pop and Lap, the sums of the whole density and its Laplacian, which the cusps spoil.

```
* Integrated atomic properties
# Integrable properties 1 to 4
# Id   cp   ncp   Name  Z   mult     Volume            Pop             Lap          electrons
  1    1    1      Li   3   --   2.15554476E+01  2.08523209E+00  4.15148720E-01  2.08509699E+00
  2    2    2      Li   3   --   2.13096687E+01  2.08676241E+00  2.45003974E-01  2.08717200E+00
  3    3    3      Li   3   --   2.21395614E+01  2.08549797E+00  6.19253516E-02  2.08563012E+00
  4    4    4      Li   3   --   2.14578863E+01  2.08179512E+00  7.85931859E-02  2.08194161E+00
  5    5    5      Li   3   --   2.23727940E+01  2.07934033E+00 -3.75104209E-03  2.07939149E+00
  6    6    6      Li   3   --   2.32546120E+01  2.08402316E+00  2.89136666E-02  2.08436222E+00
  7    7    7      O    8   --   1.17528793E+02  8.80819988E+00 -8.83087457E-02  6.80456232E+00
  8    8    8      O    8   --   1.16813637E+02  8.76129274E+00  1.40387161E-01  6.77259232E+00
  9    9    9      O    8   --   1.00326734E+02  8.83004842E+00 -1.23500273E+00  6.84305401E+00
  10   10   10     O    8   --   1.19810507E+02  8.81416277E+00  1.93098978E-01  6.78056829E+00
  11   11   11     O    8   --   1.16380015E+02  8.88952858E+00 -2.35261165E-01  6.90169372E+00
  12   12   12     O    8   --   1.14329241E+02  8.89800519E+00 -1.62574145E-01  6.89890567E+00
  13   13   13     O    8   --   1.14581801E+02  8.87041137E+00 -7.66630058E-01  6.88406390E+00
  14   14   14     O    8   --   1.09208027E+02  8.87987616E+00  1.32493068E+00  6.89804489E+00
  15   15   15     O    8   --   9.85324105E+01  9.00966603E+00 -1.74862067E-01  7.02606827E+00
  16   16   16     O    8   --   9.25703026E+01  9.04053916E+00 -1.17126798E-01  7.01122747E+00
  17   17   17     O    8   --   9.59138289E+01  8.89835947E+00  7.14302559E-01  6.90325918E+00
  18   18   18     O    8   --   9.91481042E+01  8.90822366E+00 -5.00554100E-01  6.91328030E+00
  19   19   19     O    8   --   1.09819488E+02  8.87560323E+00  3.48689109E-01  6.88075936E+00
  20   20   20     O    8   --   9.06583842E+01  8.89360111E+00 -3.39049626E-01  6.90409236E+00
  21   21   21     O    8   --   9.53658142E+01  8.86549130E+00 -1.09613735E+00  6.86494004E+00
  22   22   22     O    8   --   1.09555569E+02  8.87007497E+00  2.56991821E-01  6.85955425E+00
  23   23   23     O    8   --   1.16765421E+02  8.81209751E+00  9.14044157E-01  6.81813437E+00
  24   24   24     O    8   --   1.11176837E+02  8.79327872E+00  5.74154286E-01  6.78996466E+00
  25   25   25     O    8   --   9.52529739E+01  8.91272929E+00 -1.34185618E-01  6.90828157E+00
  26   26   26     O    8   --   1.03999880E+02  8.87147480E+00  3.41882860E+00  6.88121653E+00
  27   27   27     O    8   --   1.10216746E+02  8.85149566E+00  2.56535543E-01  6.84815439E+00
  28   28   28     O    8   --   9.96300360E+01  8.93437538E+00  1.99618601E-01  6.90874245E+00
  29   29   29     O    8   --   1.11790077E+02  8.98043929E+00 -1.22574421E+00  6.97951521E+00
  30   30   30     O    8   --   9.29516992E+01  8.99965365E+00 -3.73810426E-01  7.01307211E+00
  31   31   31     O    8   --   1.02613845E+02  8.94451210E+00  2.55872681E-01  6.93662932E+00
  32   32   32     O    8   --   1.11810066E+02  8.82006435E+00  3.46278444E-01  6.82431209E+00
  33   33   33     O    8   --   1.16021756E+02  8.88880326E+00  3.43584319E-01  6.87294554E+00
  34   34   34     O    8   --   1.10200174E+02  8.86986044E+00 -1.83559810E-01  6.88232243E+00
  35   35   35     Na   11  --   5.91452853E+01  1.00384611E+01  1.49162267E+00  6.10303145E+00
  36   36   36     Cr   24  --   5.02550979E+01  2.11067741E+01  2.02839171E-01  1.18614142E+01
  37   37   37     Cr   24  --   5.04404590E+01  2.12139961E+01  1.56803665E-01  1.18359814E+01
  38   38   38     Cr   24  --   5.07867005E+01  2.35541197E+01 -2.40078581E+00  1.18445501E+01
  39   39   39     Cr   24  --   4.94880507E+01  2.14083614E+01 -6.33977416E-01  1.18399930E+01
  40   40   40     Cr   24  --   4.87343521E+01  2.29626330E+01 -1.35424276E+00  1.18375465E+01
  41   41   41     Cr   24  --   4.91995327E+01  2.15057064E+01 -8.21672687E-01  1.18464847E+01
  42   42   42     Cr   24  --   4.84792405E+01  2.15276106E+01 -7.38477391E-01  1.18439075E+01
  43   43   43     Cr   24  --   4.83386940E+01  2.19745889E+01 -4.37119287E-01  1.18500830E+01
  44   44   44     Cu   29  --   6.18868948E+01  2.68037903E+01  1.05466591E+00  9.82345740E+00
------------------------------------------------------------------------------------------------
  Sum                            3.63181645E+03  4.73390561E+02 -6.06448225E-12  3.16000001E+02
```

critic2 took 14.4 s, reading the grids included, with 16 threads (AMD EPYC).

The basins hold 316.000 of the cell's 316 valence electrons, and fill 538.18 of its 538.18 Å³. An atom's charge is the valence count that the calculation gives it, less the electrons N in its basin. Its radius is that of a sphere of the basin's volume.

| Site | Atoms | Fractional position | Valence | N | Charge (e) | Volume (Å³) | Radius (Å) |
| --- | --- | --- | --- | --- | --- | --- | --- |
| Na | 1 | 0.387 0.014 0.346 | 7 | 6.103 | +0.897 | 8.76 | 1.28 |
| Li1 | 1 | 0.426 0.248 0.839 | 3 | 2.085 | +0.915 | 3.19 | 0.91 |
| Li2 | 1 | 0.906 0.566 0.336 | 3 | 2.087 | +0.913 | 3.16 | 0.91 |
| Li3 | 1 | 0.095 0.255 0.187 | 3 | 2.086 | +0.914 | 3.28 | 0.92 |
| Li4 | 1 | 0.917 0.770 0.815 | 3 | 2.082 | +0.918 | 3.18 | 0.91 |
| Li5 | 1 | 0.581 0.688 0.155 | 3 | 2.079 | +0.921 | 3.32 | 0.93 |
| Li6 | 1 | 0.114 0.429 0.706 | 3 | 2.084 | +0.916 | 3.45 | 0.94 |
| Cr1 | 1 | 0.063 0.962 0.596 | 14 | 11.861 | +2.139 | 7.45 | 1.21 |
| Cr2 | 1 | 0.045 0.642 0.096 | 14 | 11.836 | +2.164 | 7.47 | 1.21 |
| Cr3 | 1 | 0.433 0.588 0.401 | 14 | 11.845 | +2.155 | 7.53 | 1.22 |
| Cr4 | 1 | 0.452 0.817 0.876 | 14 | 11.840 | +2.160 | 7.33 | 1.21 |
| Cr5 | 1 | 0.586 0.382 0.626 | 14 | 11.838 | +2.162 | 7.22 | 1.20 |
| Cr6 | 1 | 0.525 0.220 0.090 | 14 | 11.847 | +2.153 | 7.29 | 1.20 |
| Cr7 | 1 | 0.917 0.161 0.398 | 14 | 11.844 | +2.156 | 7.18 | 1.20 |
| Cr8 | 1 | 0.973 0.231 0.906 | 14 | 11.850 | +2.150 | 7.16 | 1.20 |
| Cu | 1 | 0.597 0.970 0.664 | 11 | 9.823 | +1.177 | 9.17 | 1.30 |
| O1 | 1 | 0.033 0.799 0.471 | 6 | 6.805 | -0.805 | 17.42 | 1.61 |
| O2 | 1 | 0.955 0.688 0.970 | 6 | 6.773 | -0.773 | 17.31 | 1.60 |
| O3 | 1 | 0.461 0.800 0.487 | 6 | 6.843 | -0.843 | 14.87 | 1.53 |
| O4 | 1 | 0.550 0.745 0.990 | 6 | 6.781 | -0.781 | 17.75 | 1.62 |
| O5 | 1 | 0.215 0.700 0.800 | 6 | 6.902 | -0.902 | 17.25 | 1.60 |
| O6 | 1 | 0.094 0.135 0.323 | 6 | 6.899 | -0.899 | 16.94 | 1.59 |
| O7 | 1 | 0.286 0.754 0.165 | 6 | 6.884 | -0.884 | 16.98 | 1.59 |
| O8 | 1 | 0.439 0.407 0.721 | 6 | 6.898 | -0.898 | 16.18 | 1.57 |
| O9 | 1 | 0.027 0.164 0.555 | 6 | 7.026 | -1.026 | 14.60 | 1.52 |
| O10 | 1 | 0.442 0.050 0.942 | 6 | 7.011 | -1.011 | 13.72 | 1.49 |
| O11 | 1 | 0.603 0.808 0.781 | 6 | 6.903 | -0.903 | 14.21 | 1.50 |
| O12 | 1 | 0.190 0.510 0.313 | 6 | 6.913 | -0.913 | 14.69 | 1.52 |
| O13 | 1 | 0.894 0.685 0.188 | 6 | 6.881 | -0.881 | 16.27 | 1.57 |
| O14 | 1 | 0.304 0.004 0.686 | 6 | 6.904 | -0.904 | 13.43 | 1.47 |
| O15 | 1 | 0.585 0.164 0.569 | 6 | 6.865 | -0.865 | 14.13 | 1.50 |
| O16 | 1 | 0.501 0.405 0.053 | 6 | 6.860 | -0.860 | 16.23 | 1.57 |
| O17 | 1 | 0.859 0.360 0.414 | 6 | 6.818 | -0.818 | 17.30 | 1.60 |
| O18 | 1 | 0.010 0.046 0.937 | 6 | 6.790 | -0.790 | 16.47 | 1.58 |
| O19 | 1 | 0.727 0.203 0.827 | 6 | 6.908 | -0.908 | 14.12 | 1.50 |
| O20 | 1 | 0.596 0.583 0.316 | 6 | 6.881 | -0.881 | 15.41 | 1.54 |
| O21 | 1 | 0.769 0.227 0.156 | 6 | 6.848 | -0.848 | 16.33 | 1.57 |
| O22 | 1 | 0.886 0.911 0.667 | 6 | 6.909 | -0.909 | 14.76 | 1.52 |
| O23 | 1 | 0.475 0.451 0.498 | 6 | 6.979 | -0.979 | 16.57 | 1.58 |
| O24 | 1 | 0.038 0.400 0.053 | 6 | 7.013 | -1.013 | 13.77 | 1.49 |
| O25 | 1 | 0.131 0.290 0.827 | 6 | 6.937 | -0.937 | 15.21 | 1.54 |
| O26 | 1 | 0.713 0.995 0.329 | 6 | 6.824 | -0.824 | 16.57 | 1.58 |
| O27 | 1 | 0.377 0.182 0.178 | 6 | 6.873 | -0.873 | 17.19 | 1.60 |
| O28 | 1 | 0.826 0.497 0.695 | 6 | 6.882 | -0.882 | 16.33 | 1.57 |

For an error bar the charges were found again in r²SCAN with lighter settings: 500 eV, a 2×2×1 mesh, a grid of 96×108×160 points and no rVV10.

```
* Integrated atomic properties
# Integrable properties 1 to 4
# Id   cp   ncp   Name  Z   mult     Volume            Pop             Lap          electrons
  1    1    1      Li   3   --   2.17307548E+01  2.08575426E+00 -1.09970725E-02  2.08570069E+00
  2    2    2      Li   3   --   2.14090671E+01  2.08799288E+00 -2.80890726E-01  2.08743509E+00
  3    3    3      Li   3   --   2.25166028E+01  2.08629052E+00  8.66728316E-03  2.08645884E+00
  4    4    4      Li   3   --   2.15395833E+01  2.08260311E+00  1.92197242E-01  2.08245382E+00
  5    5    5      Li   3   --   2.25378298E+01  2.07953078E+00 -1.11236113E-01  2.07999825E+00
  6    6    6      Li   3   --   2.31941790E+01  2.08452878E+00 -1.36160284E-01  2.08397320E+00
  7    7    7      O    8   --   1.17217553E+02  8.83317124E+00  1.13708761E-01  6.79727448E+00
  8    8    8      O    8   --   1.16878673E+02  8.73377273E+00 -5.91035834E-01  6.76718337E+00
  9    9    9      O    8   --   1.00005519E+02  8.82661887E+00  4.52515435E-01  6.83704447E+00
  10   10   10     O    8   --   1.19978250E+02  8.74071434E+00 -4.44121919E-01  6.77547841E+00
  11   11   11     O    8   --   1.15752134E+02  8.87486772E+00 -1.48605174E-01  6.89544850E+00
  12   12   12     O    8   --   1.13845634E+02  8.87886781E+00 -2.64484792E-01  6.89258810E+00
  13   13   13     O    8   --   1.14235890E+02  8.82903732E+00  4.28707542E-02  6.87767670E+00
  14   14   14     O    8   --   1.09104029E+02  8.88941285E+00  4.53723568E-02  6.89192437E+00
  15   15   15     O    8   --   9.84805477E+01  9.02813759E+00 -9.32295300E-01  7.01894373E+00
  16   16   16     O    8   --   9.22315925E+01  8.95512847E+00 -2.30726936E-01  7.00367697E+00
  17   17   17     O    8   --   9.56416484E+01  8.92633218E+00 -8.33888906E-01  6.89770109E+00
  18   18   18     O    8   --   9.88097313E+01  8.97778324E+00  6.60502623E-01  6.90604705E+00
  19   19   19     O    8   --   1.09751515E+02  8.99874170E+00 -9.03136069E-01  6.87570099E+00
  20   20   20     O    8   --   9.08907729E+01  8.86762048E+00 -5.27397910E-01  6.89758351E+00
  21   21   21     O    8   --   9.49495178E+01  8.91035456E+00  2.03212712E+00  6.85847949E+00
  22   22   22     O    8   --   1.09217131E+02  8.83359935E+00  3.88052970E-01  6.85451145E+00
  23   23   23     O    8   --   1.16527709E+02  8.78407628E+00 -7.82371675E-02  6.81273251E+00
  24   24   24     O    8   --   1.10710473E+02  8.99377990E+00  3.39748206E+00  6.78382357E+00
  25   25   25     O    8   --   9.53194210E+01  8.89174356E+00  5.27642693E-01  6.90332548E+00
  26   26   26     O    8   --   1.03700261E+02  8.85800636E+00  3.36869823E-01  6.87429842E+00
  27   27   27     O    8   --   1.10368557E+02  8.83035597E+00 -1.76176137E-01  6.84403525E+00
  28   28   28     O    8   --   9.96263024E+01  8.87581712E+00 -5.73285245E-01  6.90215184E+00
  29   29   29     O    8   --   1.11824981E+02  8.94411686E+00  6.99583619E-01  6.97220422E+00
  30   30   30     O    8   --   9.25484670E+01  8.96570742E+00 -1.82841163E-01  7.00455953E+00
  31   31   31     O    8   --   1.02521780E+02  8.89224242E+00  4.11039350E-01  6.93145796E+00
  32   32   32     O    8   --   1.11605131E+02  8.76806850E+00 -1.60034707E+00  6.81821204E+00
  33   33   33     O    8   --   1.15978322E+02  8.82989297E+00  3.44408312E-01  6.86839234E+00
  34   34   34     O    8   --   1.09986708E+02  8.86716705E+00 -5.68115949E-01  6.87603349E+00
  35   35   35     Na   11  --   5.93636525E+01  9.98770173E+00  2.36515748E-01  6.10325788E+00
  36   36   36     Cr   24  --   5.08875502E+01  2.16436603E+01  1.28147155E+00  1.18825158E+01
  37   37   37     Cr   24  --   5.11394595E+01  2.14978386E+01  7.85591065E-01  1.18577886E+01
  38   38   38     Cr   24  --   5.11264796E+01  2.08245318E+01 -1.84055378E-01  1.18647343E+01
  39   39   39     Cr   24  --   4.99200257E+01  2.17867851E+01  1.51848682E+00  1.18609584E+01
  40   40   40     Cr   24  --   4.92351610E+01  2.25866124E+01 -1.27239331E+00  1.18582540E+01
  41   41   41     Cr   24  --   4.97368021E+01  2.07650594E+01 -2.84660126E-01  1.18670806E+01
  42   42   42     Cr   24  --   4.89415014E+01  2.11448230E+01  3.01651844E-01  1.18638509E+01
  43   43   43     Cr   24  --   4.87699425E+01  2.17269405E+01 -3.06825109E+00  1.18707620E+01
  44   44   44     Cu   29  --   6.20596044E+01  2.70443943E+01 -3.73417752E-01  9.82628520E+00
------------------------------------------------------------------------------------------------
  Sum                            3.63181645E+03  4.70120182E+02 -6.45555831E-12  3.15999997E+02
```

critic2 took 5.9 s, reading the grids included, with 16 threads (AMD EPYC).

Then they were found with those settings in the hybrid HSE06.

```
       N       E                     dE             d eps       ncg     rms          rms(c)
DAV:   1    -0.408423189042E+03   -0.40842E+03   -0.55437E+00  2500   0.368E+01    0.728E+00
DAV:   2    -0.407616829864E+03    0.80636E+00   -0.32837E+00  2420   0.310E+01    0.462E+00
DAV:   3    -0.407887775691E+03   -0.27095E+00   -0.90029E-01  2848   0.733E+00    0.441E+00
DAV:   4    -0.407799420647E+03    0.88355E-01   -0.22127E-01  2684   0.855E+00    0.229E+00
DAV:   5    -0.407809874120E+03   -0.10453E-01   -0.12175E-01  2488   0.421E+00    0.165E+00
DAV:   6    -0.407809852438E+03    0.21682E-04   -0.51877E-02  2488   0.296E+00    0.140E+00
DAV:   7    -0.407808563001E+03    0.12894E-02   -0.19162E-02  2048   0.189E+00    0.806E-01
DAV:   8    -0.407808780456E+03   -0.21746E-03   -0.21642E-03  1224   0.718E-01    0.625E-01
DAV:   9    -0.407808471657E+03    0.30880E-03   -0.12492E-03  1028   0.633E-01    0.491E-01
DAV:  10    -0.407808429727E+03    0.41930E-04   -0.75747E-04  1000   0.445E-01    0.362E-01
DAV:  11    -0.407808452323E+03   -0.22596E-04   -0.10978E-03  1008   0.267E-01    0.256E-01
DAV:  12    -0.407808477406E+03   -0.25083E-04   -0.58557E-04   956   0.370E-01    0.190E-01
DAV:  13    -0.407808507782E+03   -0.30377E-04   -0.46544E-04   968   0.198E-01    0.138E-01
DAV:  14    -0.407808534194E+03   -0.26412E-04   -0.32637E-04   932   0.272E-01
   1 F= -.40780853E+03 E0= -.40780853E+03  d E =-.591078E-45
```

```
* Integrated atomic properties
# Integrable properties 1 to 4
# Id   cp   ncp   Name  Z   mult     Volume            Pop             Lap          electrons
  1    1    1      Li   3   --   2.19079635E+01  2.08850743E+00  1.91391302E-02  2.08838286E+00
  2    2    2      Li   3   --   2.15730123E+01  2.09027543E+00 -2.74080360E-01  2.08986628E+00
  3    3    3      Li   3   --   2.26913940E+01  2.08899183E+00  2.45324254E-02  2.08917784E+00
  4    4    4      Li   3   --   2.17247547E+01  2.08532074E+00  2.02085802E-01  2.08515577E+00
  5    5    5      Li   3   --   2.27447675E+01  2.08231377E+00 -8.66069705E-02  2.08286639E+00
  6    6    6      Li   3   --   2.34278246E+01  2.08743350E+00 -1.54949242E-01  2.08687705E+00
  7    7    7      O    8   --   1.17255108E+02  8.83913859E+00  1.19708598E-01  6.80471316E+00
  8    8    8      O    8   --   1.16842751E+02  8.74024423E+00 -5.82184704E-01  6.77377854E+00
  9    9    9      O    8   --   9.97870080E+01  8.81946680E+00  4.39938752E-01  6.82958062E+00
  10   10   10     O    8   --   1.19955324E+02  8.74883925E+00 -4.48470890E-01  6.78348582E+00
  11   11   11     O    8   --   1.15717175E+02  8.88467815E+00 -2.14861148E-01  6.90505840E+00
  12   12   12     O    8   --   1.13756499E+02  8.88891575E+00 -2.69446762E-01  6.90290896E+00
  13   13   13     O    8   --   1.14136123E+02  8.83888272E+00  4.69137104E-02  6.88780976E+00
  14   14   14     O    8   --   1.08950566E+02  8.89704437E+00  8.96073005E-02  6.89952689E+00
  15   15   15     O    8   --   9.84814731E+01  9.05073207E+00 -8.56477933E-01  7.04133000E+00
  16   16   16     O    8   --   9.22427857E+01  8.97919721E+00 -3.13431626E-01  7.02686094E+00
  17   17   17     O    8   --   9.55130420E+01  8.92517718E+00 -6.21844323E-01  6.89606651E+00
  18   18   18     O    8   --   9.86617965E+01  8.98653216E+00  6.31185377E-01  6.91579515E+00
  19   19   19     O    8   --   1.09713308E+02  9.00870073E+00 -8.63835834E-01  6.88589908E+00
  20   20   20     O    8   --   9.07633910E+01  8.86730064E+00 -8.22727395E-01  6.89680493E+00
  21   21   21     O    8   --   9.48064791E+01  8.90642553E+00  1.56025033E+00  6.85445429E+00
  22   22   22     O    8   --   1.09146356E+02  8.84244098E+00  3.63827180E-01  6.86249682E+00
  23   23   23     O    8   --   1.16521356E+02  8.79220176E+00 -6.87618571E-02  6.82125508E+00
  24   24   24     O    8   --   1.10671998E+02  8.99956680E+00  3.36989759E+00  6.78965655E+00
  25   25   25     O    8   --   9.52316005E+01  8.89093514E+00  5.67911521E-01  6.90224946E+00
  26   26   26     O    8   --   1.03613568E+02  8.86693146E+00  3.33498277E-01  6.88431699E+00
  27   27   27     O    8   --   1.10250719E+02  8.83887937E+00 -1.71745304E-01  6.85164998E+00
  28   28   28     O    8   --   9.95212973E+01  8.87388122E+00 -3.77397770E-01  6.89981135E+00
  29   29   29     O    8   --   1.12067428E+02  8.96968732E+00  6.57452593E-01  6.99749393E+00
  30   30   30     O    8   --   9.25496790E+01  8.99031069E+00 -1.41936178E-01  7.02881640E+00
  31   31   31     O    8   --   1.02456140E+02  8.90056692E+00  3.88684362E-01  6.93971315E+00
  32   32   32     O    8   --   1.11565135E+02  8.77602716E+00 -1.61125753E+00  6.82647164E+00
  33   33   33     O    8   --   1.15906771E+02  8.83880237E+00  3.55934449E-01  6.87651380E+00
  34   34   34     O    8   --   1.09883643E+02  8.87493798E+00 -5.75843367E-01  6.88375346E+00
  35   35   35     Na   11  --   5.95915645E+01  9.98827757E+00  2.49778574E-01  6.10423462E+00
  36   36   36     Cr   24  --   5.08716949E+01  2.15971730E+01  1.20564805E+00  1.18382222E+01
  37   37   37     Cr   24  --   5.11428608E+01  2.14553967E+01  7.02048857E-01  1.18157198E+01
  38   38   38     Cr   24  --   5.10834415E+01  2.07783277E+01 -1.81167367E-01  1.18202420E+01
  39   39   39     Cr   24  --   4.98984742E+01  2.17438006E+01  1.52838035E+00  1.18173507E+01
  40   40   40     Cr   24  --   4.91975270E+01  2.25407859E+01 -1.29263944E+00  1.18128768E+01
  41   41   41     Cr   24  --   4.97143356E+01  2.07236227E+01 -2.73009695E-01  1.18248944E+01
  42   42   42     Cr   24  --   4.89124442E+01  2.11021191E+01  2.96652645E-01  1.18215230E+01
  43   43   43     Cr   24  --   4.87322166E+01  2.16825083E+01 -3.01375493E+00  1.18265412E+01
  44   44   44     Cu   29  --   6.26336522E+01  2.71488422E+01  6.33547573E-02  9.92779432E+00
------------------------------------------------------------------------------------------------
  Sum                            3.63181645E+03  4.70120141E+02 -5.48835977E-12  3.15999997E+02
```

The error bar is the root of the sum of the squares of the two changes in each element's mean. It covers the settings and the choice between these two functionals, and not the choice of how to divide space.

| Element | First run (e) | Lighter settings (e) | HSE06 (e) | ± |
| --- | --- | --- | --- | --- |
| Na | +0.897 | +0.897 | +0.896 | 0.001 |
| Li | +0.916 | +0.916 | +0.913 | 0.003 |
| Cr | +2.155 | +2.134 | +2.178 | 0.048 |
| Cu | +1.177 | +1.174 | +1.072 | 0.102 |
| O | -0.886 | -0.880 | -0.888 | 0.010 |

Hirshfeld's rule divides space otherwise. It shares the density at each point among the atoms in proportion to their free, neutral densities, and usually gives smaller charges. Here it was applied to the smooth valence density of the first run.

```
* Integrated atomic properties
# Integrable properties 1 to 4
# Id   cp   ncp   Name  Z   mult     Volume            Pop             Lap          electrons
  1    1    1      Li   3   --   7.49728508E+01  2.85604438E+00  2.50747689E+00  2.84329661E+00
  2    2    2      Li   3   --   8.30615871E+01  2.84599186E+00  2.46963164E+00  2.83508313E+00
  3    3    3      Li   3   --   8.42675130E+01  2.83860942E+00  2.44351421E+00  2.82683111E+00
  4    4    4      Li   3   --   8.33751503E+01  2.85240829E+00  2.56014424E+00  2.84148115E+00
  5    5    5      Li   3   --   8.84307160E+01  2.83349400E+00  2.50651506E+00  2.82333731E+00
  6    6    6      Li   3   --   9.13082232E+01  2.82130306E+00  2.38258044E+00  2.81107116E+00
  7    7    7      O    8   --   7.34050489E+01  8.25664214E+00 -1.36063801E+00  6.25870780E+00
  8    8    8      O    8   --   7.42475564E+01  8.22471953E+00 -1.33252910E+00  6.24123040E+00
  9    9    9      O    8   --   6.54964671E+01  8.25291447E+00 -1.37563027E+00  6.26704261E+00
  10   10   10     O    8   --   7.53868753E+01  8.27335520E+00 -1.34696652E+00  6.24490709E+00
  11   11   11     O    8   --   7.09270766E+01  8.27912673E+00 -1.52160420E+00  6.29745767E+00
  12   12   12     O    8   --   7.10248114E+01  8.29792240E+00 -1.46252077E+00  6.30355742E+00
  13   13   13     O    8   --   7.19234319E+01  8.26963195E+00 -1.50244452E+00  6.28764635E+00
  14   14   14     O    8   --   6.87903514E+01  8.26385463E+00 -1.54733441E+00  6.28780874E+00
  15   15   15     O    8   --   6.17188854E+01  8.28978237E+00 -1.81292758E+00  6.31116361E+00
  16   16   16     O    8   --   5.97129760E+01  8.33440180E+00 -1.77348251E+00  6.31034324E+00
  17   17   17     O    8   --   6.34474398E+01  8.27957598E+00 -1.52549752E+00  6.28710775E+00
  18   18   18     O    8   --   6.52025123E+01  8.28051323E+00 -1.56641883E+00  6.29219948E+00
  19   19   19     O    8   --   7.01951703E+01  8.26732765E+00 -1.53085188E+00  6.27857241E+00
  20   20   20     O    8   --   6.07801945E+01  8.26584663E+00 -1.55937778E+00  6.27909316E+00
  21   21   21     O    8   --   6.35673796E+01  8.27138710E+00 -1.43926558E+00  6.27227865E+00
  22   22   22     O    8   --   7.01602896E+01  8.26517471E+00 -1.53953162E+00  6.25992329E+00
  23   23   23     O    8   --   7.29120833E+01  8.24715498E+00 -1.42251078E+00  6.25821812E+00
  24   24   24     O    8   --   7.22209689E+01  8.23664510E+00 -1.40018875E+00  6.23815094E+00
  25   25   25     O    8   --   6.23155243E+01  8.28027535E+00 -1.58163790E+00  6.27891480E+00
  26   26   26     O    8   --   6.79011466E+01  8.26062392E+00 -1.52670320E+00  6.27619954E+00
  27   27   27     O    8   --   6.96215970E+01  8.25780290E+00 -1.52680395E+00  6.25944391E+00
  28   28   28     O    8   --   6.37714495E+01  8.30448771E+00 -1.55647407E+00  6.28076714E+00
  29   29   29     O    8   --   6.56927728E+01  8.29910780E+00 -1.67401347E+00  6.30263576E+00
  30   30   30     O    8   --   5.96701286E+01  8.28357946E+00 -1.80101341E+00  6.30236739E+00
  31   31   31     O    8   --   6.59979144E+01  8.30575929E+00 -1.59165053E+00  6.30502509E+00
  32   32   32     O    8   --   7.27244715E+01  8.25844889E+00 -1.40115944E+00  6.26614262E+00
  33   33   33     O    8   --   7.27812245E+01  8.29338976E+00 -1.50154847E+00  6.28231579E+00
  34   34   34     O    8   --   7.04587597E+01  8.26789889E+00 -1.48974876E+00  6.28661465E+00
  35   35   35     Na   11  --   1.19526274E+02  1.06792245E+01  1.97648900E+00  6.74765834E+00
  36   36   36     Cr   24  --   1.25255799E+02  2.25044528E+01  3.06783164E+00  1.32481220E+01
  37   37   37     Cr   24  --   1.31572617E+02  2.26024471E+01  2.98613045E+00  1.32143584E+01
  38   38   38     Cr   24  --   1.29689413E+02  2.49480644E+01  2.95608606E+00  1.32277307E+01
  39   39   39     Cr   24  --   1.27841291E+02  2.28116675E+01  3.08570559E+00  1.32328372E+01
  40   40   40     Cr   24  --   1.25747744E+02  2.43745779E+01  3.03054231E+00  1.32385141E+01
  41   41   41     Cr   24  --   1.24077287E+02  2.29070062E+01  2.98604141E+00  1.32383575E+01
  42   42   42     Cr   24  --   1.26077829E+02  2.29385237E+01  3.05123305E+00  1.32440246E+01
  43   43   43     Cr   24  --   1.17697196E+02  2.33774999E+01  2.99820317E+00  1.32428914E+01
  44   44   44     Cu   29  --   9.68604482E+01  2.75318958E+01  1.66234869E+00  1.05685705E+01
------------------------------------------------------------------------------------------------
  Sum                            3.63181645E+03  4.73390561E+02  2.05660378E-10  3.16000001E+02
```

critic2 took 37.2 s, reading the grids included, with 16 threads (AMD EPYC).

| Element | Valence | Mean N | Hirshfeld charge (e) | Bader charge (e) |
| --- | --- | --- | --- | --- |
| Na | 7 | 6.748 | +0.252 | +0.897 |
| Li | 3 | 2.830 | +0.170 | +0.916 |
| Cr | 14 | 13.236 | +0.764 | +2.155 |
| Cu | 11 | 10.569 | +0.431 | +1.177 |
| O | 6 | 6.279 | -0.279 | -0.886 |

The nominal charges are oxidation states that were assumed with the composition, and not calculated, so they need not be this structure's. Against them the mean Bader charges are Na +0.90 for +1 (90%), Li +0.92 for +1 (92%), Cr +2.16 for +6 (36%), Cu +1.18 for +1 (118%) and O -0.89 for -2 (44%).

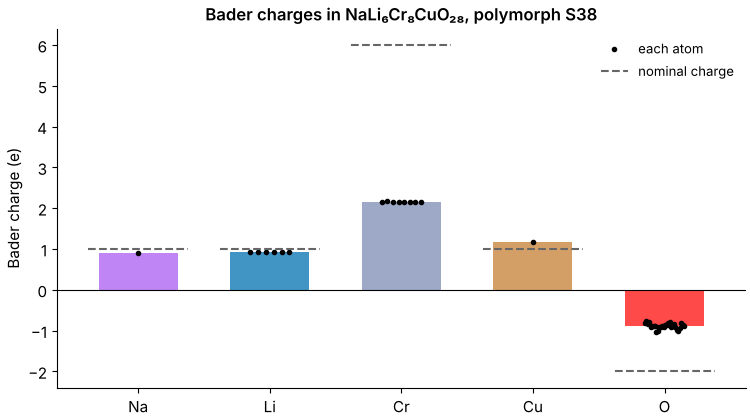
The Bader charge of each atom (dots) and each element's mean (bars), with the assumed nominal charges (dashed).

Neighbours are pairs with no third atom in the sphere that they span, and within 1.2 times either atom's nearest distance, with each distance scaled by the two covalent radii. A contact with under a fifth of the density of the densest one between the same elements is left out, as is one whose line dips twice. Along each pair's straight line the density of all electrons was interpolated, and its least value found. That lies close to the bond critical point of an unbent bond. It is low where closed shells touch, and higher where electrons are shared. Its place divides the distance into two radii.

| Pair | Distance (Å) | In the cell | Least density (e/Å³) | First radius (Å) | Second radius (Å) |
| --- | --- | --- | --- | --- | --- |
| Cr2–O2 | 1.588 | 1 | 1.873 | 0.83 | 0.76 |
| Cr4–O4 | 1.589 | 1 | 1.871 | 0.83 | 0.76 |
| Cr1–O1 | 1.591 | 1 | 1.855 | 0.83 | 0.76 |
| Cr8–O18 | 1.594 | 1 | 1.857 | 0.83 | 0.77 |
| Cr7–O17 | 1.602 | 1 | 1.814 | 0.83 | 0.77 |
| Cr6–O21 | 1.605 | 1 | 1.788 | 0.83 | 0.77 |
| Cr7–O26 | 1.605 | 1 | 1.796 | 0.83 | 0.77 |
| Cr6–O16 | 1.612 | 1 | 1.766 | 0.84 | 0.77 |
| Cr3–O20 | 1.613 | 1 | 1.752 | 0.84 | 0.77 |
| Cr5–O28 | 1.613 | 1 | 1.757 | 0.84 | 0.77 |
| Cr2–O7 | 1.617 | 1 | 1.736 | 0.84 | 0.78 |
| Cr6–O27 | 1.617 | 1 | 1.739 | 0.84 | 0.78 |
| Cr7–O6 | 1.617 | 1 | 1.741 | 0.84 | 0.78 |
| Cr2–O13 | 1.618 | 1 | 1.737 | 0.84 | 0.78 |
| Cr4–O5 | 1.618 | 1 | 1.736 | 0.84 | 0.78 |
| Cr3–O3 | 1.619 | 1 | 1.720 | 0.84 | 0.78 |
| Cr5–O8 | 1.620 | 1 | 1.723 | 0.84 | 0.78 |
| Cr3–O12 | 1.623 | 1 | 1.707 | 0.83 | 0.80 |
| Cr5–O15 | 1.625 | 1 | 1.700 | 0.84 | 0.78 |
| Cr8–O25 | 1.625 | 1 | 1.695 | 0.83 | 0.80 |
| Cr8–O19 | 1.632 | 1 | 1.656 | 0.83 | 0.80 |
| Cr1–O14 | 1.634 | 1 | 1.646 | 0.83 | 0.80 |
| Cr1–O22 | 1.638 | 1 | 1.634 | 0.84 | 0.80 |
| Cr4–O11 | 1.642 | 1 | 1.620 | 0.84 | 0.80 |
| Cr5–O23 | 1.734 | 1 | 1.190 | 0.88 | 0.85 |
| Cr3–O23 | 1.741 | 1 | 1.159 | 0.89 | 0.85 |
| Cr8–O24 | 1.748 | 1 | 1.179 | 0.89 | 0.86 |
| Cr6–O10 | 1.756 | 1 | 1.145 | 0.90 | 0.86 |
| Cr4–O10 | 1.762 | 1 | 1.123 | 0.90 | 0.86 |
| Cr1–O9 | 1.769 | 1 | 1.122 | 0.88 | 0.88 |
| Cr2–O24 | 1.778 | 1 | 1.082 | 0.89 | 0.89 |
| Cr7–O9 | 1.780 | 1 | 1.086 | 0.89 | 0.89 |
| Cu–O3 | 2.014 | 1 | 0.520 | 1.01 | 1.01 |
| Cu–O22 | 2.026 | 1 | 0.509 | 1.01 | 1.01 |
| Cu–O14 | 2.063 | 1 | 0.462 | 1.01 | 1.05 |
| Cu–O11 | 2.064 | 1 | 0.468 | 1.03 | 1.03 |
| Cu–O15 | 2.075 | 1 | 0.452 | 1.04 | 1.04 |
| Cu–O19 | 2.120 | 1 | 0.410 | 1.04 | 1.08 |
| Li2–O1 | 1.948 | 1 | 0.173 | 0.74 | 1.21 |
| Li6–O25 | 1.968 | 1 | 0.170 | 0.75 | 1.22 |
| Li6–O5 | 2.009 | 1 | 0.151 | 0.76 | 1.25 |
| Li3–O12 | 2.015 | 1 | 0.150 | 0.77 | 1.25 |
| Li1–O25 | 2.016 | 1 | 0.151 | 0.77 | 1.25 |
| Li3–O6 | 2.026 | 1 | 0.144 | 0.77 | 1.26 |
| Li4–O2 | 2.026 | 1 | 0.137 | 0.77 | 1.26 |
| Li5–O4 | 2.036 | 1 | 0.133 | 0.77 | 1.26 |
| Li5–O13 | 2.036 | 1 | 0.140 | 0.77 | 1.26 |
| Li6–O28 | 2.039 | 1 | 0.139 | 0.77 | 1.26 |
| Li2–O20 | 2.045 | 1 | 0.134 | 0.78 | 1.27 |
| Li3–O27 | 2.047 | 1 | 0.138 | 0.78 | 1.27 |
| Li2–O17 | 2.049 | 1 | 0.133 | 0.78 | 1.27 |
| Li2–O12 | 2.053 | 1 | 0.134 | 0.78 | 1.27 |
| Li1–O8 | 2.064 | 1 | 0.130 | 0.78 | 1.28 |
| Li3–O21 | 2.087 | 1 | 0.119 | 0.79 | 1.29 |
| Li4–O28 | 2.094 | 1 | 0.118 | 0.80 | 1.30 |
| Li5–O16 | 2.096 | 1 | 0.115 | 0.80 | 1.30 |
| Li1–O14 | 2.097 | 1 | 0.120 | 0.80 | 1.30 |
| Li1–O19 | 2.100 | 1 | 0.115 | 0.80 | 1.30 |
| Li5–O7 | 2.111 | 1 | 0.110 | 0.80 | 1.31 |
| Li4–O11 | 2.114 | 1 | 0.114 | 0.80 | 1.31 |
| Li4–O18 | 2.114 | 1 | 0.108 | 0.80 | 1.31 |
| Li2–O13 | 2.128 | 1 | 0.108 | 0.81 | 1.32 |
| Li3–O24 | 2.131 | 1 | 0.108 | 0.81 | 1.32 |
| Li4–O5 | 2.150 | 1 | 0.099 | 0.82 | 1.33 |
| Li1–O10 | 2.165 | 1 | 0.101 | 0.80 | 1.36 |
| Li6–O8 | 2.165 | 1 | 0.097 | 0.82 | 1.34 |
| Li6–O9 | 2.185 | 1 | 0.093 | 0.83 | 1.35 |
| Li5–O20 | 2.203 | 1 | 0.087 | 0.84 | 1.37 |
| Li4–O22 | 2.240 | 1 | 0.080 | 0.85 | 1.39 |
| Li1–O16 | 2.332 | 1 | 0.067 | 0.86 | 1.47 |
| Na–O26 | 2.248 | 1 | 0.163 | 1.03 | 1.21 |
| Na–O6 | 2.261 | 1 | 0.152 | 1.04 | 1.22 |
| Na–O7 | 2.349 | 1 | 0.123 | 1.06 | 1.29 |
| Na–O15 | 2.460 | 1 | 0.091 | 1.11 | 1.35 |
| Na–O27 | 2.599 | 1 | 0.064 | 1.17 | 1.43 |
| Na–O3 | 2.621 | 1 | 0.061 | 1.18 | 1.44 |

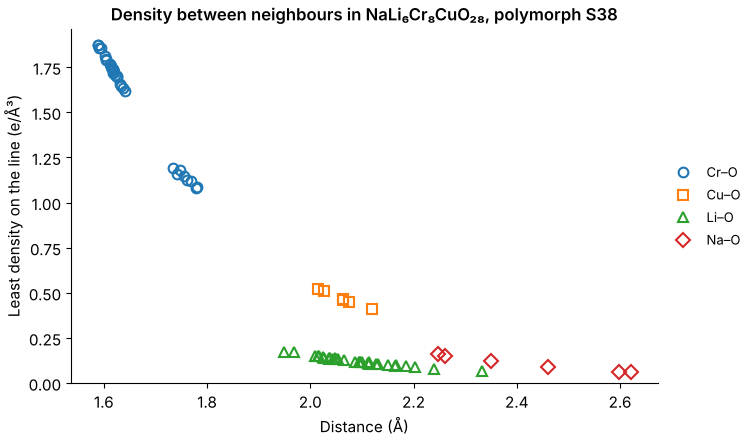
The least electron density on the straight line between each pair of neighbours, against their distance.

This is the density in e/Å³ along the densest contact of each pair of elements, against the share of the way from the first atom to the second.

| Share | Cr–O, 1.59 Å | Cu–O, 2.01 Å | Li–O, 1.95 Å | Na–O, 2.25 Å |
| --- | --- | --- | --- | --- |
| 0.15 | 27.5 | 36.3 | 4.07 | 12.3 |
| 0.20 | 16 | 17.7 | 1.57 | 5.23 |
| 0.25 | 11.9 | 7.62 | 0.644 | 2.15 |
| 0.30 | 7.83 | 3.3 | 0.301 | 0.901 |
| 0.35 | 4.86 | 1.55 | 0.187 | 0.402 |
| 0.40 | 3.1 | 0.853 | 0.178 | 0.213 |
| 0.45 | 2.21 | 0.582 | 0.228 | 0.163 |
| 0.50 | 1.89 | 0.52 | 0.332 | 0.188 |
| 0.55 | 1.94 | 0.591 | 0.506 | 0.278 |
| 0.60 | 2.26 | 0.801 | 0.798 | 0.45 |
| 0.65 | 2.84 | 1.19 | 1.28 | 0.761 |
| 0.70 | 3.7 | 1.85 | 2.04 | 1.32 |
| 0.75 | 4.83 | 2.88 | 3.2 | 2.26 |
| 0.80 | 6.17 | 4.38 | 4.84 | 3.78 |
| 0.85 | 8.57 | 6.26 | 6.87 | 5.9 |

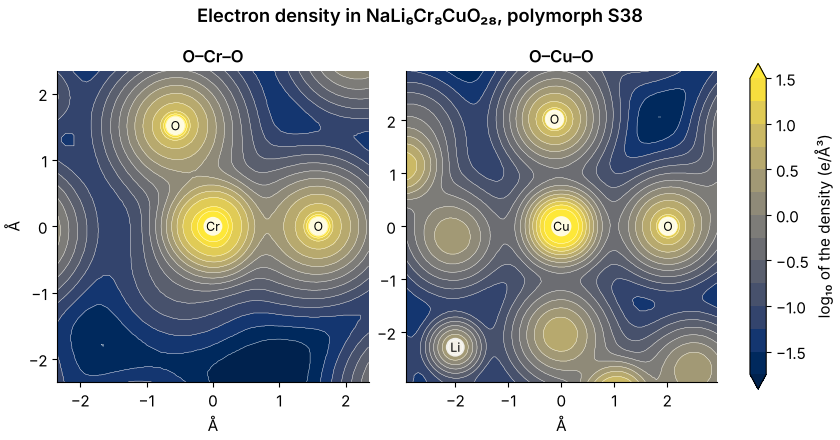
The density of all electrons in planes through O–Cr–O and O–Cu–O, with contours a quarter of a decade apart. Atoms within 0.35 Å of a plane are labelled.

The electron localisation function, ELF, is near 1 where electrons pair, 0.5 in a uniform gas, and near 0 between closed shells. It was found from the smooth valence orbitals on a grid of 40×48×70 points, so it is only qualitative near a nucleus, and means nothing inside the cores. These are its values along the same lines.

| Share | Cr–O | Cu–O | Li–O | Na–O |
| --- | --- | --- | --- | --- |
| 0.25 | 0.67 | 0.07 | 0.62 | 0.31 |
| 0.30 | 0.65 | 0.13 | 0.13 | 0.29 |
| 0.35 | 0.55 | 0.16 | 0.02 | 0.16 |
| 0.40 | 0.41 | 0.14 | 0.03 | 0.05 |
| 0.45 | 0.32 | 0.12 | 0.21 | 0.01 |
| 0.50 | 0.34 | 0.16 | 0.56 | 0.11 |
| 0.55 | 0.46 | 0.35 | 0.77 | 0.42 |
| 0.60 | 0.64 | 0.62 | 0.85 | 0.71 |
| 0.65 | 0.75 | 0.78 | 0.87 | 0.83 |
| 0.70 | 0.77 | 0.83 | 0.88 | 0.87 |
| 0.75 | 0.72 | 0.83 | 0.86 | 0.87 |

| Pair | Mean ELF where the density is least |
| --- | --- |
| Cr–O | 0.35 |
| Cu–O | 0.15 |
| Li–O | 0.01 |
| Na–O | 0.02 |

Its maxima above 0.6 that lie over 0.45 Å from every nucleus mark bonding pairs, lone pairs, or the closed outer shell of an anion or a cation. One this close to a heavy atom can lie inside its core. In a void with almost no density the function is unreliable. Those over 0.5 Å beyond the nearest atom's covalent radius aren't listed. This is the highest beside each site.

| Nearest site | ELF | Fractional position | Distance (Å) | Next nearest | Its distance (Å) |
| --- | --- | --- | --- | --- | --- |
| O2 | 0.88 | 0.950 0.729 0.929 | 0.64 | Li4 | 1.40 |
| O1 | 0.88 | 0.975 0.729 0.429 | 0.62 | Li2 | 1.35 |
| O11 | 0.88 | 0.700 0.812 0.800 | 0.63 | Li4 | 1.51 |
| O13 | 0.88 | 0.800 0.688 0.171 | 0.62 | Li5 | 1.43 |
| O4 | 0.88 | 0.550 0.708 0.029 | 0.59 | Li5 | 1.47 |
| O24 | 0.88 | 0.075 0.375 0.100 | 0.63 | Li3 | 1.53 |
| O9 | 0.87 | 0.025 0.229 0.600 | 0.62 | Li6 | 1.61 |
| O26 | 0.87 | 0.625 0.000 0.329 | 0.59 | Na | 1.66 |
| O18 | 0.87 | 0.000 0.958 0.914 | 0.64 | Li4 | 1.51 |
| O17 | 0.87 | 0.875 0.438 0.400 | 0.66 | Li2 | 1.41 |
| O16 | 0.87 | 0.475 0.479 0.071 | 0.61 | Li5 | 1.59 |
| O27 | 0.87 | 0.300 0.208 0.186 | 0.59 | Li3 | 1.46 |
| O14 | 0.87 | 0.325 0.042 0.743 | 0.61 | Li1 | 1.61 |
| O28 | 0.87 | 0.900 0.458 0.686 | 0.63 | Li6 | 1.44 |
| O10 | 0.87 | 0.425 0.083 0.900 | 0.60 | Li1 | 1.60 |
| O25 | 0.87 | 0.225 0.271 0.829 | 0.66 | Li1 | 1.36 |
| O21 | 0.87 | 0.850 0.271 0.157 | 0.59 | Li3 | 1.61 |
| O12 | 0.87 | 0.100 0.521 0.314 | 0.62 | Li2 | 1.44 |
| O22 | 0.87 | 0.900 0.896 0.714 | 0.58 | Li4 | 1.69 |
| O7 | 0.87 | 0.350 0.792 0.143 | 0.62 | Li5 | 1.82 |
| O15 | 0.87 | 0.650 0.146 0.543 | 0.59 | Cr5 | 1.97 |
| O6 | 0.87 | 0.125 0.188 0.300 | 0.58 | Li3 | 1.51 |
| O5 | 0.87 | 0.175 0.625 0.800 | 0.60 | Li6 | 1.54 |
| O20 | 0.86 | 0.675 0.625 0.314 | 0.59 | Li2 | 1.64 |
| O19 | 0.86 | 0.700 0.250 0.800 | 0.56 | Li1 | 1.97 |
| O8 | 0.86 | 0.450 0.458 0.771 | 0.59 | Li1 | 1.98 |
| O3 | 0.86 | 0.400 0.854 0.486 | 0.62 | Cu | 2.04 |
| O23 | 0.86 | 0.425 0.375 0.471 | 0.59 | Cr5 | 1.83 |
| Cr3 | 0.78 | 0.500 0.604 0.429 | 0.46 | O20 | 1.55 |
| Cr6 | 0.78 | 0.525 0.167 0.100 | 0.45 | O27 | 1.47 |
| Cr7 | 0.78 | 0.875 0.167 0.429 | 0.49 | O17 | 1.55 |
| Cr1 | 0.78 | 0.075 0.021 0.629 | 0.48 | O14 | 1.55 |
| Cr2 | 0.78 | 0.975 0.604 0.071 | 0.49 | O2 | 1.47 |
| Cr8 | 0.78 | 0.975 0.292 0.900 | 0.49 | O25 | 1.47 |
| Cr4 | 0.78 | 0.525 0.854 0.900 | 0.50 | O4 | 1.49 |
| Cr5 | 0.77 | 0.600 0.354 0.657 | 0.47 | O8 | 1.47 |

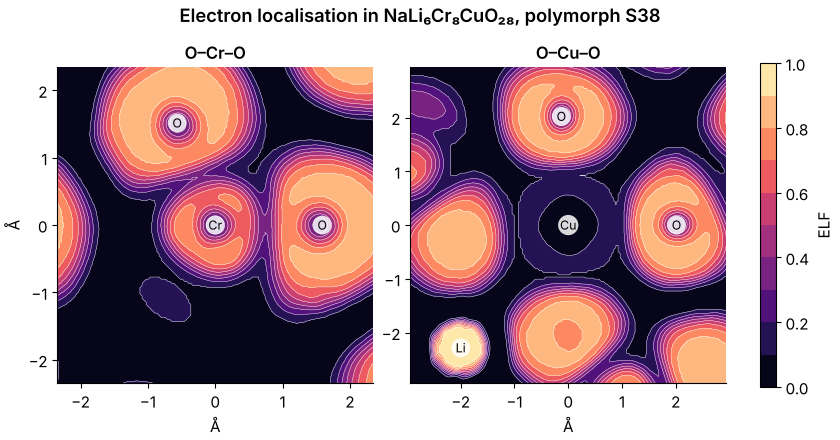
The electron localisation function of the valence electrons in planes through O–Cr–O and O–Cu–O. Atoms within 0.35 Å of a plane are labelled, and values inside their cores mean nothing. Any specks or ragged edges where the density is low are numerical noise.

VASP averages an electron's electrostatic energy in the smooth density over a small sphere round each nucleus. Between atoms of one element, a lower energy tends to bind the core electrons more tightly. It isn't a core level, which also feels exchange and correlation, and the true shape of the atom's own shells inside its sphere. So calculated core levels can split by more or less. These are VASP's values in eV, with the atoms in order of atomic number.

```
 average (electrostatic) potential at core
       1 -42.0737       2 -41.6604       3 -41.8959       4 -41.7784       5 -41.8474
       6 -41.9721       7-122.4899       8-122.4190       9-122.4886      10-122.3492
      11-122.0762      12-122.1167      13-122.1326      14-122.2183      15-122.7573
      16-122.7213      17-122.2406      18-122.2034      19-122.1665      20-122.4343
      21-122.4796      22-122.2455      23-122.2436      24-122.5006      25-122.5053
      26-122.2046      27-122.2614      28-122.4067      29-122.8225      30-122.8159
      31-122.2891      32-122.1282      33-122.1198      34-122.2928      35 -50.2001
      36-103.9040      37-103.9758      38-103.9180      39-103.8577      40-104.0159
      41-103.9474      42-103.9045      43-104.0557      44 -61.8694
```

| Site | Energy at the core (eV) | Below the element's mean (eV) | Madelung potential of the Bader charges (V) | Of the nominal charges (V) |
| --- | --- | --- | --- | --- |
| Na | -50.200 | 0.00 | -9.75 | -16.09 |
| Li1 | -42.074 | +0.20 | -11.02 | -16.31 |
| Li2 | -41.660 | -0.21 | -11.96 | -20.94 |
| Li3 | -41.896 | +0.02 | -11.39 | -17.21 |
| Li4 | -41.778 | -0.09 | -11.98 | -20.98 |
| Li5 | -41.847 | -0.02 | -12.10 | -21.88 |
| Li6 | -41.972 | +0.10 | -11.49 | -17.49 |
| Cr1 | -103.904 | -0.04 | -23.71 | -61.22 |
| Cr2 | -103.976 | +0.03 | -24.35 | -63.24 |
| Cr3 | -103.918 | -0.03 | -24.43 | -63.01 |
| Cr4 | -103.858 | -0.09 | -24.41 | -63.10 |
| Cr5 | -104.016 | +0.07 | -24.33 | -61.89 |
| Cr6 | -103.947 | 0.00 | -23.96 | -61.00 |
| Cr7 | -103.904 | -0.04 | -24.06 | -61.64 |
| Cr8 | -104.056 | +0.11 | -23.60 | -60.06 |
| Cu | -61.869 | 0.00 | -13.88 | -20.90 |
| O1 | -122.490 | +0.13 | +11.33 | +28.40 |
| O2 | -122.419 | +0.06 | +10.60 | +27.24 |
| O3 | -122.489 | +0.13 | +11.68 | +26.28 |
| O4 | -122.349 | -0.01 | +10.59 | +26.94 |
| O5 | -122.076 | -0.29 | +12.09 | +26.95 |
| O6 | -122.117 | -0.25 | +12.32 | +28.35 |
| O7 | -122.133 | -0.23 | +11.88 | +26.81 |
| O8 | -122.218 | -0.14 | +12.35 | +28.69 |
| O9 | -122.757 | +0.40 | +15.53 | +38.11 |
| O10 | -122.721 | +0.36 | +15.41 | +37.97 |
| O11 | -122.241 | -0.12 | +12.36 | +26.43 |
| O12 | -122.203 | -0.16 | +12.63 | +28.53 |
| O13 | -122.166 | -0.20 | +11.74 | +25.37 |
| O14 | -122.434 | +0.07 | +12.74 | +28.27 |
| O15 | -122.480 | +0.12 | +12.18 | +28.18 |
| O16 | -122.246 | -0.12 | +11.80 | +28.52 |
| O17 | -122.244 | -0.12 | +11.14 | +28.77 |
| O18 | -122.501 | +0.14 | +11.09 | +28.97 |
| O19 | -122.505 | +0.14 | +13.19 | +29.83 |
| O20 | -122.205 | -0.16 | +11.89 | +26.74 |
| O21 | -122.261 | -0.10 | +11.82 | +29.88 |
| O22 | -122.407 | +0.04 | +12.73 | +27.78 |
| O23 | -122.823 | +0.46 | +14.74 | +38.44 |
| O24 | -122.816 | +0.45 | +15.52 | +38.12 |
| O25 | -122.289 | -0.07 | +13.41 | +30.61 |
| O26 | -122.128 | -0.23 | +11.04 | +26.84 |
| O27 | -122.120 | -0.24 | +11.76 | +28.55 |
| O28 | -122.293 | -0.07 | +12.11 | +27.76 |

The Madelung potentials are Ewald sums over point charges at the other nuclei. A higher one binds electrons more tightly, but it leaves out the atom's own charge and the shapes of its neighbours, so it need not follow small shifts. Their energy, E = ½ Σ qV, is -9.26 eV per atom with the Bader charges and -54.20 with the nominal ones.

## Thermal expansion and heat capacity of polymorph S38

The phonons here are calculated in the learned interatomic potential that was used for the structure search.

A harmonic crystal doesn't expand. A real one does because its frequencies change with strain, so that straining it can lower the phonons' free energy at the cost of some elastic energy. Two routes are taken. The first expands to first order about the static structure, which gives every direction. The second finds the least of the free energy over several volumes, which also gives the bulk modulus against temperature, but it keeps the static shape of the cell at each volume. Neither includes the change of frequency that the phonons' own amplitudes bring.

### Polymorph S38

The structure (P1, 44 atoms) was taken from DFT and relaxed again in the learned potential, since phonons need a structure at rest in the forces that are used. Its volume went from 12.231 to 12.519 Å³ per atom, a change of 2.4%, and the furthest that an atom moved within the cell was 0.117 Å. The conventional cell is then a = 6.663, b = 7.714 and c = 11.659 Å, with α = 105.2°, β = 103.1° and γ = 97.9°.

The force constants come from moving each of the 44 atoms of the primitive cell by ±0.02 Å along three axes, in a supercell of 3476 atoms whose shortest repeat is 37.7 Å. On a mesh of 10×8×6 wave vectors, which avoids Γ, the frequencies reach 30.61 THz and average 11.78 THz. The lowest is 0.04 THz, so none is imaginary.

The mesh's modes are spread as follows, per atom of the crystal. Each mode is divided among the elements by their shares of its kinetic energy.

| Frequency (THz) | All | Li | O | Na | Cr | Cu |
| --- | --- | --- | --- | --- | --- | --- |
| 0.00 to 1.02 | 0.0130 | 0.0005 | 0.0063 | 0.0003 | 0.0052 | 0.0007 |
| 1.02 to 2.04 | 0.1277 | 0.0031 | 0.0702 | 0.0055 | 0.0411 | 0.0078 |
| 2.04 to 3.06 | 0.2291 | 0.0049 | 0.1251 | 0.0178 | 0.0618 | 0.0195 |
| 3.06 to 4.08 | 0.2487 | 0.0057 | 0.1524 | 0.0106 | 0.0610 | 0.0189 |
| 4.08 to 5.10 | 0.2136 | 0.0070 | 0.1453 | 0.0115 | 0.0379 | 0.0120 |
| 5.10 to 6.12 | 0.0813 | 0.0041 | 0.0599 | 0.0036 | 0.0099 | 0.0039 |
| 6.12 to 7.14 | 0.1545 | 0.0244 | 0.1030 | 0.0034 | 0.0215 | 0.0023 |
| 7.14 to 8.16 | 0.1974 | 0.0645 | 0.1027 | 0.0100 | 0.0184 | 0.0017 |
| 8.16 to 9.18 | 0.2003 | 0.1214 | 0.0636 | 0.0027 | 0.0118 | 0.0007 |
| 9.18 to 10.20 | 0.2104 | 0.0820 | 0.1138 | 0.0006 | 0.0138 | 0.0002 |
| 10.20 to 11.22 | 0.2189 | 0.0405 | 0.1480 | 0.0004 | 0.0300 | 0.0002 |
| 11.22 to 12.24 | 0.3043 | 0.0310 | 0.2321 | 0.0016 | 0.0394 | 0.0002 |
| 12.24 to 13.27 | 0.0735 | 0.0172 | 0.0497 | 0.0001 | 0.0064 | 0.0001 |
| 14.29 to 15.31 | 0.0227 | 0.0002 | 0.0083 | 0.0000 | 0.0142 | 0.0000 |
| 16.33 to 17.35 | 0.0455 | 0.0003 | 0.0286 | 0.0000 | 0.0165 | 0.0000 |
| 17.35 to 18.37 | 0.0227 | 0.0001 | 0.0160 | 0.0000 | 0.0065 | 0.0000 |
| 21.43 to 22.45 | 0.0227 | 0.0002 | 0.0189 | 0.0000 | 0.0036 | 0.0000 |
| 22.45 to 23.47 | 0.0225 | 0.0003 | 0.0180 | 0.0000 | 0.0042 | 0.0000 |
| 23.47 to 24.49 | 0.0230 | 0.0003 | 0.0183 | 0.0000 | 0.0044 | 0.0000 |
| 24.49 to 25.51 | 0.0398 | 0.0003 | 0.0319 | 0.0000 | 0.0076 | 0.0000 |
| 25.51 to 26.53 | 0.0340 | 0.0001 | 0.0292 | 0.0000 | 0.0047 | 0.0000 |
| 26.53 to 27.55 | 0.1026 | 0.0001 | 0.0870 | 0.0000 | 0.0154 | 0.0000 |
| 27.55 to 28.57 | 0.1578 | 0.0004 | 0.1177 | 0.0000 | 0.0397 | 0.0000 |
| 28.57 to 29.59 | 0.1420 | 0.0003 | 0.0989 | 0.0000 | 0.0427 | 0.0000 |
| 29.59 to 30.61 | 0.0920 | 0.0001 | 0.0642 | 0.0000 | 0.0277 | 0.0000 |

#### Heat capacity and entropy

With x = hν/kT, a mode adds k·x²eˣ/(eˣ − 1)² to the heat capacity, k[x/(eˣ − 1) − ln(1 − e⁻ˣ)] to the entropy, and hν/2 + kT ln(1 − e⁻ˣ) to the free energy. These are averaged over the mesh, and given per atom. The mean square frequency is 218.78 THz², which corresponds to a Debye temperature of (h/k)·√(5⟨ν²⟩/3) = 916 K.

| T (K) | Free energy (meV) | Energy (meV) | Entropy (k) | Cv (k) | Cv (J/(g K)) |
| --- | --- | --- | --- | --- | --- |
| 0 | 73.08 | 73.08 | 0.0000 | 0.0000 | 0.0000 |
| 30 | 73.02 | 73.23 | 0.0801 | 0.1923 | 0.0709 |
| 40 | 72.92 | 73.45 | 0.1529 | 0.3210 | 0.1184 |
| 50 | 72.76 | 73.78 | 0.2384 | 0.4495 | 0.1658 |
| 75 | 71.99 | 75.09 | 0.4796 | 0.7579 | 0.2795 |
| 100 | 70.68 | 77.03 | 0.7374 | 1.0431 | 0.3846 |
| 125 | 68.81 | 79.55 | 0.9975 | 1.2906 | 0.4759 |
| 150 | 66.38 | 82.56 | 1.2516 | 1.4963 | 0.5517 |
| 200 | 59.95 | 89.72 | 1.7275 | 1.8087 | 0.6669 |
| 250 | 51.57 | 98.03 | 2.1567 | 2.0357 | 0.7507 |
| 300 | 41.43 | 107.19 | 2.5439 | 2.2095 | 0.8147 |
| 350 | 29.70 | 117.01 | 2.8951 | 2.3455 | 0.8649 |
| 400 | 16.52 | 127.36 | 3.2156 | 2.4530 | 0.9045 |
| 450 | 2.02 | 138.12 | 3.5096 | 2.5385 | 0.9360 |
| 500 | −13.69 | 149.21 | 3.7807 | 2.6070 | 0.9613 |
| 600 | −48.41 | 172.14 | 4.2656 | 2.7074 | 0.9983 |
| 700 | −87.03 | 195.78 | 4.6883 | 2.7752 | 1.0233 |
| 800 | −129.07 | 219.91 | 5.0622 | 2.8227 | 1.0408 |
| 900 | −174.16 | 244.39 | 5.3967 | 2.8569 | 1.0535 |
| 1000 | −221.99 | 269.12 | 5.6991 | 2.8822 | 1.0628 |

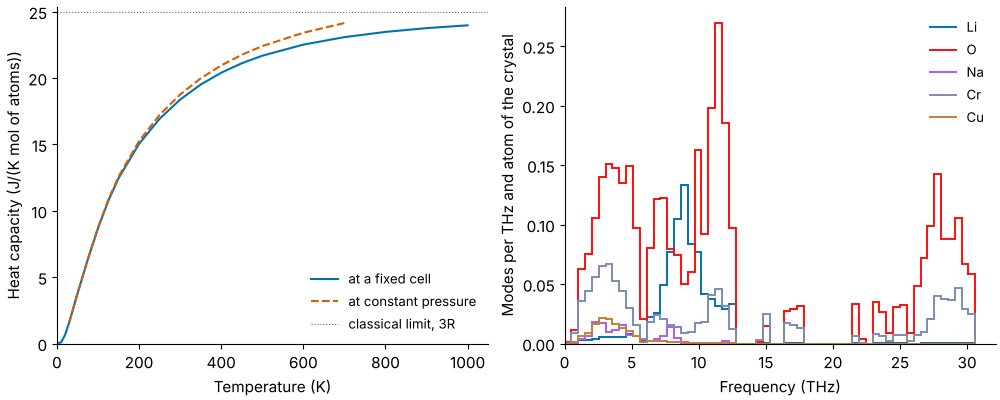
The lattice's heat capacity in S38 (left), and the density of the phonons from which it comes, divided among the elements by their shares of each mode's kinetic energy (right). The curve at constant pressure ends before the strain from warming passes 1.7% in the mean or 3% in one direction.

#### Stiffness

The cell was strained by ±0.6% in each of the six Voigt directions, with shears as engineering strains, and its atoms were relaxed each time. x, y and z are the Cartesian axes in which the conventional cell's unit vectors are a = (1.000, 0.000, 0.000), b = (−0.138, 0.990, 0.000), c = (−0.226, −0.296, 0.928). Stresses are in GPa, and positive in tension.

| Strain | xx | yy | zz | yz | xz | xy | Energy (meV/atom) | Largest shift (Å) |
| --- | --- | --- | --- | --- | --- | --- | --- | --- |
| +xx | 0.469 | 0.176 | 0.211 | 0.002 | −0.013 | 0.021 | 0.112 | 0.029 |
| −xx | −0.512 | −0.191 | −0.226 | −0.004 | 0.010 | −0.018 | 0.118 | 0.029 |
| +yy | 0.182 | 0.315 | 0.156 | −0.027 | 0.003 | −0.012 | 0.074 | 0.037 |
| −yy | −0.184 | −0.327 | −0.171 | 0.034 | −0.003 | 0.010 | 0.076 | 0.042 |
| +zz | 0.218 | 0.158 | 0.327 | −0.042 | 0.002 | −0.014 | 0.078 | 0.020 |
| −zz | −0.219 | −0.169 | −0.358 | 0.039 | −0.007 | 0.011 | 0.083 | 0.020 |
| +yz | 0.002 | −0.032 | −0.045 | 0.085 | −0.022 | −0.008 | 0.019 | 0.034 |
| −yz | −0.002 | 0.028 | 0.034 | −0.086 | 0.021 | 0.007 | 0.020 | 0.030 |
| +xz | −0.011 | 0.001 | 0.002 | −0.025 | 0.121 | −0.010 | 0.028 | 0.019 |
| −xz | 0.012 | −0.005 | −0.006 | 0.021 | −0.123 | 0.009 | 0.029 | 0.017 |
| +xy | 0.020 | −0.011 | −0.014 | −0.009 | −0.009 | 0.106 | 0.025 | 0.013 |
| −xy | −0.019 | 0.010 | 0.011 | 0.007 | 0.009 | −0.105 | 0.024 | 0.012 |

Each column of the stiffness is the difference between two such stresses over 0.012. So C₁₁ = (0.469 − (−0.512))/0.012 = 81.8 GPa. Making the matrix symmetric and giving it the relaxed structure's symmetry changes no entry by more than 0.2 GPa.

| C (GPa) | xx | yy | zz | yz | xz | xy |
| --- | --- | --- | --- | --- | --- | --- |
| xx | 81.8 | 30.6 | 36.4 | 0.4 | −1.9 | 3.3 |
| yy | 30.6 | 53.5 | 27.2 | −5.1 | 0.5 | −1.8 |
| zz | 36.4 | 27.2 | 57.1 | −6.7 | 0.7 | −2.1 |
| yz | 0.4 | −5.1 | −6.7 | 14.3 | −3.7 | −1.3 |
| xz | −1.9 | 0.5 | 0.7 | −3.7 | 20.3 | −1.6 |
| xy | 3.3 | −1.8 | −2.1 | −1.3 | −1.6 | 17.5 |

Its least eigenvalue is 10.1 GPa, so it resists every strain. Its inverse is the compliance S, and one over the sum of S's upper left nine entries is the static bulk modulus under even pressure, 38.0 GPa.

#### Grüneisen parameters

The force constants were calculated again in each of the twelve strained cells. A mode with eigenvector e and angular frequency ω then has γᵢ = −⟨e|∂D/∂εᵢ|e⟩/(2ω²) = −∂ln ω/∂εᵢ, where D is the dynamical matrix, and its volume parameter is the mean of γ along x, y and z. The optical modes at Γ are these. Modes within 0.005 THz share their mean. No separate long-range electric term is added to the phonons, so the splitting of longitudinal from transverse optical modes is missing at Γ and rough near it.

| Mode | THz | Mostly | γ xx | γ yy | γ zz | γ volume |
| --- | --- | --- | --- | --- | --- | --- |
| 4 | 1.25 | O 57% | 3.99 | −9.79 | 0.08 | −1.91 |
| 5 | 1.42 | O 64% | −2.37 | −0.12 | 1.33 | −0.38 |
| 6 | 1.56 | O 59% | −1.28 | −0.82 | 2.54 | 0.14 |
| 7 | 2.13 | O 55% | 0.08 | 0.58 | 1.14 | 0.60 |
| 8 | 2.22 | O 43% | 1.88 | 0.46 | 4.84 | 2.39 |
| 9 | 2.28 | O 48% | −0.02 | 1.60 | 1.21 | 0.93 |
| 10 | 2.54 | O 47% | −0.86 | 1.19 | 2.24 | 0.86 |
| 11 | 2.58 | O 63% | −0.10 | 1.50 | 0.42 | 0.61 |
| 12 | 2.68 | O 60% | 1.08 | 1.02 | 0.95 | 1.02 |
| 13 | 2.71 | O 59% | 0.03 | 1.92 | 1.71 | 1.22 |
| 14 | 2.77 | O 61% | 0.06 | 2.06 | 1.73 | 1.28 |
| 15 | 2.84 | O 68% | −0.34 | 3.56 | 3.36 | 2.19 |
| 16 | 2.85 | O 48% | 2.66 | 0.95 | 1.23 | 1.61 |
| 17 | 3.04 | O 56% | 0.38 | 1.17 | 2.18 | 1.25 |
| 18 | 3.13 | O 41% | 0.11 | 0.93 | 3.03 | 1.36 |
| 19 | 3.20 | O 60% | −0.08 | 0.41 | 3.40 | 1.24 |
| 20 | 3.29 | O 64% | 0.96 | 1.23 | 1.53 | 1.24 |
| 21 | 3.49 | O 45% | 0.52 | 3.18 | 1.81 | 1.83 |
| 22 | 3.56 | O 64% | 0.71 | 1.61 | 1.85 | 1.39 |
| 23 | 3.59 | O 68% | 0.62 | 1.70 | 1.52 | 1.28 |
| 24 | 3.69 | O 66% | −0.13 | 0.52 | 1.44 | 0.61 |
| 25 | 3.93 | O 60% | 0.60 | 0.95 | 2.16 | 1.24 |
| 26 | 4.00 | O 77% | 0.94 | 1.35 | 1.07 | 1.12 |
| 27 | 4.04 | O 48% | 0.55 | 0.02 | 2.77 | 1.11 |
| 28 | 4.10 | O 63% | 0.64 | 1.23 | 1.90 | 1.26 |
| 29 | 4.17 | O 69% | 0.52 | 1.62 | 2.90 | 1.68 |
| 30 | 4.29 | O 71% | 0.82 | 0.74 | 1.15 | 0.90 |
| 31 | 4.34 | O 60% | 1.15 | 0.70 | 1.57 | 1.14 |
| 32 | 4.44 | O 67% | 1.03 | 1.34 | 2.21 | 1.52 |
| 33 | 4.62 | O 79% | 1.52 | 0.72 | 0.88 | 1.04 |
| 34 | 4.69 | O 70% | 0.54 | 1.43 | 1.80 | 1.26 |
| 35 | 4.74 | O 83% | 0.96 | 0.71 | 0.98 | 0.88 |
| 36 | 4.97 | O 78% | 0.93 | 0.40 | 1.52 | 0.95 |
| 37 | 5.02 | O 68% | 0.59 | 1.92 | 1.50 | 1.34 |
| 38 | 5.20 | O 80% | 0.75 | 0.63 | 0.92 | 0.77 |
| 39 | 5.37 | O 71% | 0.58 | 0.75 | 2.41 | 1.25 |
| 40 | 5.47 | O 74% | 0.16 | 0.43 | 2.27 | 0.95 |
| 41 | 6.39 | O 62% | 0.45 | 0.01 | 0.09 | 0.18 |
| 42 | 6.58 | O 72% | 0.23 | 0.08 | 0.58 | 0.30 |
| 43 | 6.67 | O 58% | 1.37 | −0.65 | −0.38 | 0.11 |
| 44 | 6.79 | O 70% | 0.09 | 0.57 | 0.61 | 0.42 |
| 45 | 6.87 | O 61% | 0.53 | 0.51 | 1.04 | 0.69 |
| 46 | 6.94 | O 79% | 0.31 | 0.23 | 0.73 | 0.42 |
| 47 | 7.07 | O 58% | 0.62 | 0.65 | 0.87 | 0.71 |
| 48 | 7.24 | O 66% | 2.13 | 0.81 | 1.12 | 1.35 |
| 49 | 7.34 | O 51% | 3.31 | 2.42 | 2.56 | 2.76 |
| 50 | 7.44 | O 64% | 1.00 | 0.93 | 1.12 | 1.02 |
| 51 | 7.55 | O 67% | 0.79 | 0.97 | 0.74 | 0.83 |
| 52 | 7.66 | O 58% | 0.96 | 0.92 | 1.70 | 1.19 |
| 53 | 7.83 | Li 47% | 4.88 | 0.22 | 0.12 | 1.74 |
| 54 | 7.86 | Li 69% | 0.21 | 0.92 | −0.18 | 0.31 |
| 55 | 8.06 | Li 50% | 4.55 | 0.77 | 1.05 | 2.12 |
| 56 | 8.10 | O 44% | 2.53 | 0.90 | 0.34 | 1.26 |
| 57 | 8.18 | O 38% | 2.19 | 1.65 | 1.02 | 1.62 |
| 58 | 8.26 | O 65% | 1.01 | 1.54 | 1.24 | 1.26 |
| 59 | 8.47 | Li 82% | 6.40 | 1.88 | 2.28 | 3.52 |
| 60 | 8.55 | Li 53% | 1.67 | 2.07 | 2.00 | 1.92 |
| 61 | 8.74 | Li 59% | 0.69 | 1.28 | 0.86 | 0.94 |
| 62 | 8.81 | Li 77% | 1.80 | 2.09 | 1.71 | 1.87 |
| 63 | 8.88 | Li 75% | 1.80 | 2.76 | 2.02 | 2.19 |
| 64 | 9.04 | Li 75% | 0.41 | 3.17 | 1.77 | 1.78 |
| 65 | 9.27 | Li 58% | 1.07 | 1.51 | 1.69 | 1.42 |
| 66 | 9.30 | Li 58% | 0.70 | 0.98 | 1.08 | 0.92 |
| 67 | 9.40 | Li 54% | 2.69 | 1.06 | 1.33 | 1.69 |
| 68 | 9.53 | Li 52% | 4.63 | 0.32 | 0.41 | 1.79 |
| 69 | 9.73 | O 61% | 1.78 | 0.43 | 0.42 | 0.88 |
| 70 | 9.78 | O 73% | 1.82 | 0.30 | 0.58 | 0.90 |
| 71 | 9.81 | Li 62% | 4.93 | 1.02 | 1.04 | 2.33 |
| 72 | 9.88 | O 69% | 1.64 | 0.55 | 0.72 | 0.97 |
| 73 | 9.98 | O 66% | 1.64 | 0.28 | 0.53 | 0.82 |
| 74 | 10.11 | O 64% | 0.73 | 0.72 | 1.04 | 0.83 |
| 75 | 10.13 | O 65% | 1.89 | 0.32 | 0.24 | 0.82 |
| 76 | 10.36 | O 60% | 0.36 | 0.44 | 0.39 | 0.40 |
| 77 | 10.55 | O 53% | 0.94 | 0.60 | 0.58 | 0.71 |
| 78 | 10.65 | O 52% | 0.54 | 0.53 | 0.44 | 0.51 |
| 79 | 10.71 | O 75% | 0.09 | 0.07 | −0.02 | 0.05 |
| 80 | 10.89 | O 76% | 0.25 | 0.18 | 0.06 | 0.16 |
| 81 | 10.98 | O 76% | 0.18 | 0.14 | 0.17 | 0.17 |
| 82 | 11.06 | O 78% | 0.27 | 0.06 | 0.08 | 0.14 |
| 83 | 11.15 | O 74% | 0.44 | 0.32 | 0.25 | 0.33 |
| 84 | 11.17 | O 75% | 0.28 | 0.27 | 0.31 | 0.28 |
| 85 | 11.29 | O 81% | 0.24 | 0.28 | 0.07 | 0.20 |
| 86 | 11.40 | O 77% | 0.21 | 0.51 | 0.39 | 0.37 |
| 87 | 11.45 | O 81% | 0.48 | 0.41 | 0.28 | 0.39 |
| 88 | 11.49 | O 75% | 0.44 | 0.21 | 0.35 | 0.33 |
| 89 | 11.54 | O 82% | 0.27 | 0.59 | 0.42 | 0.43 |
| 90 | 11.57 | O 76% | 0.43 | 0.34 | 0.28 | 0.35 |
| 91 | 11.63 | O 78% | 0.49 | 0.29 | 0.35 | 0.38 |
| 92 | 11.70 | O 80% | 0.68 | 0.44 | 0.29 | 0.47 |
| 93 | 11.76 | O 76% | 0.44 | 0.27 | 0.19 | 0.30 |
| 94 | 11.86 | O 75% | 0.54 | 0.45 | 0.48 | 0.49 |
| 95 | 11.91 | O 81% | 0.65 | 0.53 | 0.36 | 0.51 |
| 96 | 11.98 | O 81% | 0.54 | 0.55 | 0.38 | 0.49 |
| 97 | 12.09 | O 78% | 0.80 | 0.34 | 0.44 | 0.52 |
| 98 | 12.28 | O 67% | 0.71 | 0.52 | 0.53 | 0.59 |
| 99 | 12.42 | O 80% | 0.96 | 0.40 | 0.67 | 0.68 |
| 100 | 12.56 | O 66% | 0.61 | 0.76 | 0.58 | 0.65 |
| 101 | 14.85 | Cr 63% | 0.10 | 0.51 | 0.29 | 0.30 |
| 102 | 16.49 | O 61% | 0.40 | 0.70 | 0.10 | 0.40 |
| 103 | 17.12 | O 65% | 0.43 | 0.58 | 0.09 | 0.37 |
| 104 | 17.69 | O 71% | 0.44 | 0.18 | 0.39 | 0.34 |
| 105 | 21.66 | O 83% | −0.19 | 0.25 | 0.50 | 0.19 |
| 106 | 23.02 | O 80% | 0.33 | 0.34 | 0.63 | 0.43 |
| 107 | 23.71 | O 81% | 0.49 | 0.03 | 0.41 | 0.31 |
| 108 | 24.66 | O 82% | 0.46 | 0.43 | 0.24 | 0.37 |
| 109 | 25.19 | O 83% | −0.22 | 0.07 | 0.68 | 0.18 |
| 110 | 26.34 | O 88% | 0.43 | 0.15 | 0.06 | 0.21 |
| 111 | 26.50 | O 91% | 0.59 | 0.14 | 0.09 | 0.27 |
| 112 | 26.92 | O 89% | 0.54 | 0.24 | 0.00 | 0.26 |
| 113 | 27.16 | O 85% | 0.53 | 0.11 | 0.04 | 0.22 |
| 114 | 27.38 | O 78% | 0.24 | 0.15 | 0.28 | 0.23 |
| 115 | 27.64 | O 84% | 0.39 | 0.22 | 0.12 | 0.24 |
| 116 | 27.67 | O 77% | 0.34 | 0.15 | 0.28 | 0.26 |
| 117 | 27.83 | O 73% | 0.29 | 0.24 | 0.17 | 0.23 |
| 118 | 27.87 | O 84% | 0.34 | 0.14 | 0.03 | 0.17 |
| 119 | 28.01 | O 70% | 0.31 | 0.19 | 0.19 | 0.23 |
| 120 | 28.18 | O 69% | 0.31 | 0.25 | 0.21 | 0.26 |
| 121 | 28.31 | O 68% | 0.27 | 0.21 | 0.19 | 0.22 |
| 122 | 28.56 | O 69% | 0.31 | 0.22 | 0.16 | 0.23 |
| 123 | 28.70 | O 71% | 0.30 | 0.25 | 0.08 | 0.21 |
| 124 | 28.81 | O 72% | 0.42 | 0.24 | 0.25 | 0.31 |
| 125 | 28.90 | O 70% | 0.25 | 0.24 | 0.14 | 0.21 |
| 126 | 29.17 | O 68% | 0.33 | 0.10 | 0.13 | 0.18 |
| 127 | 29.43 | O 68% | 0.23 | 0.14 | 0.05 | 0.14 |
| 128 | 29.48 | O 68% | 0.22 | 0.11 | 0.12 | 0.15 |
| 129 | 29.65 | O 71% | 0.15 | 0.23 | 0.17 | 0.18 |
| 130 | 29.83 | O 70% | 0.22 | 0.24 | 0.15 | 0.20 |
| 131 | 29.89 | O 70% | 0.23 | 0.28 | 0.19 | 0.23 |
| 132 | 30.42 | O 71% | 0.27 | 0.27 | 0.25 | 0.27 |

Over the whole mesh, with the branches numbered by frequency at each wave vector:

| Branch | Range (THz) | Mean γ | Its standard deviation | Heat capacity at 300 K (k) | Mostly |
| --- | --- | --- | --- | --- | --- |
| 1 | 0.04 to 1.38 | −0.07 | 1.73 | 0.993 | O 55% |
| 2 | 0.26 to 1.53 | 0.84 | 1.07 | 0.997 | O 54% |
| 3 | 0.57 to 1.83 | 0.88 | 1.09 | 0.995 | O 54% |
| 4 | 1.24 to 1.97 | 1.22 | 0.88 | 0.994 | O 54% |
| 5 | 1.42 to 2.05 | 1.26 | 0.70 | 0.993 | O 55% |
| 6 | 1.58 to 2.16 | 1.38 | 0.63 | 0.992 | O 56% |
| 7 | 1.75 to 2.24 | 1.35 | 0.50 | 0.991 | O 54% |
| 8 | 1.90 to 2.33 | 1.41 | 0.37 | 0.990 | O 52% |
| 9 | 2.09 to 2.44 | 1.48 | 0.38 | 0.989 | O 51% |
| 10 | 2.31 to 2.55 | 1.55 | 0.45 | 0.987 | O 51% |
| 11 | 2.43 to 2.67 | 1.47 | 0.35 | 0.986 | O 54% |
| 12 | 2.53 to 2.77 | 1.57 | 0.34 | 0.985 | O 54% |
| 13 | 2.63 to 2.84 | 1.39 | 0.32 | 0.984 | O 56% |
| 14 | 2.70 to 2.91 | 1.41 | 0.29 | 0.983 | O 59% |
| 15 | 2.77 to 3.03 | 1.36 | 0.30 | 0.982 | O 58% |
| 16 | 2.88 to 3.13 | 1.32 | 0.27 | 0.981 | O 57% |
| 17 | 2.95 to 3.24 | 1.36 | 0.30 | 0.980 | O 57% |
| 18 | 3.05 to 3.31 | 1.38 | 0.26 | 0.979 | O 58% |
| 19 | 3.18 to 3.39 | 1.37 | 0.24 | 0.977 | O 59% |
| 20 | 3.26 to 3.45 | 1.31 | 0.24 | 0.976 | O 59% |
| 21 | 3.36 to 3.55 | 1.30 | 0.28 | 0.975 | O 60% |
| 22 | 3.40 to 3.65 | 1.29 | 0.23 | 0.974 | O 62% |
| 23 | 3.50 to 3.74 | 1.25 | 0.23 | 0.973 | O 63% |
| 24 | 3.61 to 3.83 | 1.24 | 0.25 | 0.971 | O 63% |
| 25 | 3.70 to 3.95 | 1.31 | 0.30 | 0.970 | O 64% |
| 26 | 3.78 to 4.00 | 1.37 | 0.29 | 0.968 | O 64% |
| 27 | 3.90 to 4.09 | 1.33 | 0.28 | 0.967 | O 63% |
| 28 | 4.01 to 4.18 | 1.31 | 0.26 | 0.965 | O 62% |
| 29 | 4.09 to 4.29 | 1.36 | 0.22 | 0.963 | O 65% |
| 30 | 4.20 to 4.40 | 1.48 | 0.28 | 0.961 | O 63% |
| 31 | 4.32 to 4.49 | 1.63 | 0.33 | 0.960 | O 62% |
| 32 | 4.42 to 4.66 | 1.59 | 0.26 | 0.958 | O 65% |
| 33 | 4.56 to 4.73 | 1.28 | 0.19 | 0.955 | O 72% |
| 34 | 4.67 to 4.88 | 1.23 | 0.24 | 0.953 | O 75% |
| 35 | 4.73 to 5.02 | 1.30 | 0.25 | 0.951 | O 71% |
| 36 | 4.84 to 5.11 | 1.25 | 0.21 | 0.949 | O 73% |
| 37 | 4.92 to 5.23 | 1.23 | 0.22 | 0.947 | O 73% |
| 38 | 5.06 to 5.36 | 1.19 | 0.22 | 0.944 | O 75% |
| 39 | 5.31 to 5.48 | 1.27 | 0.16 | 0.940 | O 75% |
| 40 | 5.44 to 5.73 | 1.41 | 0.15 | 0.936 | O 73% |
| 41 | 6.02 to 6.43 | 0.58 | 0.54 | 0.921 | O 67% |
| 42 | 6.26 to 6.57 | 0.15 | 0.37 | 0.916 | O 64% |
| 43 | 6.45 to 6.67 | 0.22 | 0.28 | 0.913 | O 63% |
| 44 | 6.60 to 6.85 | 0.62 | 0.23 | 0.909 | O 65% |
| 45 | 6.68 to 7.00 | 0.64 | 0.13 | 0.906 | O 69% |
| 46 | 6.88 to 7.07 | 0.68 | 0.15 | 0.902 | O 70% |
| 47 | 6.94 to 7.17 | 0.68 | 0.16 | 0.900 | O 71% |
| 48 | 7.13 to 7.31 | 0.87 | 0.23 | 0.896 | O 70% |
| 49 | 7.26 to 7.40 | 1.28 | 0.39 | 0.893 | O 63% |
| 50 | 7.34 to 7.51 | 1.41 | 0.52 | 0.890 | O 59% |
| 51 | 7.43 to 7.69 | 1.13 | 0.36 | 0.887 | O 60% |
| 52 | 7.50 to 7.75 | 1.59 | 0.46 | 0.884 | O 45% |
| 53 | 7.73 to 7.88 | 1.05 | 0.36 | 0.880 | O 45% |
| 54 | 7.84 to 8.00 | 0.95 | 0.32 | 0.877 | Li 45% |
| 55 | 7.93 to 8.13 | 1.35 | 0.40 | 0.874 | O 42% |
| 56 | 8.08 to 8.23 | 1.74 | 0.19 | 0.870 | Li 49% |
| 57 | 8.15 to 8.31 | 1.63 | 0.33 | 0.867 | Li 48% |
| 58 | 8.26 to 8.47 | 1.44 | 0.27 | 0.863 | O 49% |
| 59 | 8.38 to 8.57 | 1.66 | 0.55 | 0.860 | Li 57% |
| 60 | 8.50 to 8.70 | 1.71 | 0.73 | 0.856 | Li 64% |
| 61 | 8.61 to 8.79 | 1.81 | 0.41 | 0.853 | Li 69% |
| 62 | 8.76 to 8.86 | 1.64 | 0.30 | 0.849 | Li 68% |
| 63 | 8.87 to 9.10 | 1.57 | 0.28 | 0.845 | Li 70% |
| 64 | 9.00 to 9.18 | 1.49 | 0.22 | 0.841 | Li 67% |
| 65 | 9.08 to 9.37 | 1.50 | 0.24 | 0.837 | Li 66% |
| 66 | 9.23 to 9.47 | 1.50 | 0.38 | 0.832 | Li 59% |
| 67 | 9.43 to 9.61 | 1.32 | 0.28 | 0.827 | Li 51% |
| 68 | 9.52 to 9.78 | 1.16 | 0.29 | 0.824 | Li 47% |
| 69 | 9.66 to 9.86 | 0.95 | 0.23 | 0.819 | O 59% |
| 70 | 9.74 to 9.95 | 0.96 | 0.30 | 0.817 | O 60% |
| 71 | 9.80 to 10.09 | 0.85 | 0.31 | 0.814 | O 65% |
| 72 | 9.88 to 10.13 | 0.89 | 0.45 | 0.811 | O 64% |
| 73 | 9.98 to 10.24 | 0.61 | 0.19 | 0.808 | O 69% |
| 74 | 10.06 to 10.28 | 0.67 | 0.20 | 0.805 | O 65% |
| 75 | 10.14 to 10.44 | 0.89 | 0.21 | 0.802 | O 56% |
| 76 | 10.37 to 10.58 | 0.47 | 0.18 | 0.794 | O 60% |
| 77 | 10.49 to 10.72 | 0.43 | 0.20 | 0.790 | O 61% |
| 78 | 10.66 to 10.84 | 0.23 | 0.08 | 0.786 | O 69% |
| 79 | 10.72 to 10.94 | 0.30 | 0.11 | 0.783 | O 68% |
| 80 | 10.81 to 11.02 | 0.25 | 0.09 | 0.780 | O 72% |
| 81 | 10.90 to 11.10 | 0.30 | 0.11 | 0.777 | O 71% |
| 82 | 10.99 to 11.18 | 0.31 | 0.08 | 0.774 | O 73% |
| 83 | 11.08 to 11.22 | 0.27 | 0.08 | 0.772 | O 75% |
| 84 | 11.14 to 11.30 | 0.31 | 0.07 | 0.769 | O 74% |
| 85 | 11.23 to 11.41 | 0.32 | 0.06 | 0.766 | O 75% |
| 86 | 11.31 to 11.47 | 0.32 | 0.08 | 0.764 | O 78% |
| 87 | 11.38 to 11.52 | 0.38 | 0.07 | 0.761 | O 79% |
| 88 | 11.45 to 11.57 | 0.41 | 0.05 | 0.759 | O 78% |
| 89 | 11.52 to 11.62 | 0.41 | 0.05 | 0.758 | O 78% |
| 90 | 11.56 to 11.66 | 0.42 | 0.06 | 0.756 | O 78% |
| 91 | 11.64 to 11.78 | 0.43 | 0.05 | 0.753 | O 78% |
| 92 | 11.67 to 11.86 | 0.42 | 0.07 | 0.751 | O 77% |
| 93 | 11.75 to 11.91 | 0.46 | 0.09 | 0.748 | O 77% |
| 94 | 11.83 to 11.97 | 0.55 | 0.09 | 0.746 | O 76% |
| 95 | 11.89 to 12.09 | 0.61 | 0.13 | 0.743 | O 75% |
| 96 | 11.94 to 12.15 | 0.69 | 0.10 | 0.740 | O 71% |
| 97 | 12.08 to 12.34 | 0.73 | 0.16 | 0.736 | O 70% |
| 98 | 12.25 to 12.44 | 0.72 | 0.13 | 0.730 | O 68% |
| 99 | 12.38 to 12.58 | 0.74 | 0.10 | 0.725 | O 71% |
| 100 | 12.55 to 12.71 | 0.79 | 0.12 | 0.719 | O 65% |
| 101 | 14.77 to 14.91 | 0.31 | 0.01 | 0.638 | Cr 63% |
| 102 | 16.47 to 16.51 | 0.41 | 0.01 | 0.577 | O 61% |
| 103 | 17.10 to 17.15 | 0.38 | 0.01 | 0.554 | O 65% |
| 104 | 17.67 to 17.73 | 0.35 | 0.00 | 0.534 | O 71% |
| 105 | 21.52 to 22.07 | 0.18 | 0.01 | 0.398 | O 83% |
| 106 | 23.04 to 23.50 | 0.44 | 0.01 | 0.354 | O 80% |
| 107 | 23.61 to 24.35 | 0.30 | 0.01 | 0.334 | O 80% |
| 108 | 24.49 to 25.12 | 0.30 | 0.08 | 0.308 | O 80% |
| 109 | 25.17 to 25.93 | 0.21 | 0.06 | 0.293 | O 81% |
| 110 | 26.31 to 26.45 | 0.22 | 0.01 | 0.270 | O 87% |
| 111 | 26.50 to 26.59 | 0.27 | 0.01 | 0.266 | O 87% |
| 112 | 26.85 to 27.02 | 0.26 | 0.00 | 0.258 | O 89% |
| 113 | 27.02 to 27.21 | 0.23 | 0.01 | 0.252 | O 88% |
| 114 | 27.23 to 27.47 | 0.24 | 0.01 | 0.247 | O 78% |
| 115 | 27.44 to 27.64 | 0.22 | 0.01 | 0.243 | O 81% |
| 116 | 27.59 to 27.70 | 0.27 | 0.01 | 0.241 | O 80% |
| 117 | 27.64 to 27.87 | 0.25 | 0.02 | 0.238 | O 75% |
| 118 | 27.75 to 27.95 | 0.19 | 0.02 | 0.236 | O 82% |
| 119 | 27.88 to 28.13 | 0.23 | 0.02 | 0.233 | O 72% |
| 120 | 28.02 to 28.33 | 0.24 | 0.02 | 0.230 | O 70% |
| 121 | 28.22 to 28.52 | 0.23 | 0.02 | 0.225 | O 70% |
| 122 | 28.47 to 28.64 | 0.21 | 0.02 | 0.221 | O 70% |
| 123 | 28.54 to 28.76 | 0.21 | 0.02 | 0.218 | O 70% |
| 124 | 28.77 to 29.04 | 0.23 | 0.03 | 0.214 | O 70% |
| 125 | 28.87 to 29.29 | 0.23 | 0.02 | 0.211 | O 70% |
| 126 | 29.15 to 29.42 | 0.18 | 0.01 | 0.207 | O 69% |
| 127 | 29.25 to 29.48 | 0.16 | 0.02 | 0.204 | O 69% |
| 128 | 29.39 to 29.68 | 0.20 | 0.03 | 0.202 | O 69% |
| 129 | 29.51 to 29.88 | 0.21 | 0.01 | 0.198 | O 70% |
| 130 | 29.80 to 30.09 | 0.21 | 0.01 | 0.193 | O 70% |
| 131 | 29.93 to 30.42 | 0.22 | 0.02 | 0.189 | O 70% |
| 132 | 30.39 to 30.61 | 0.25 | 0.01 | 0.184 | O 70% |

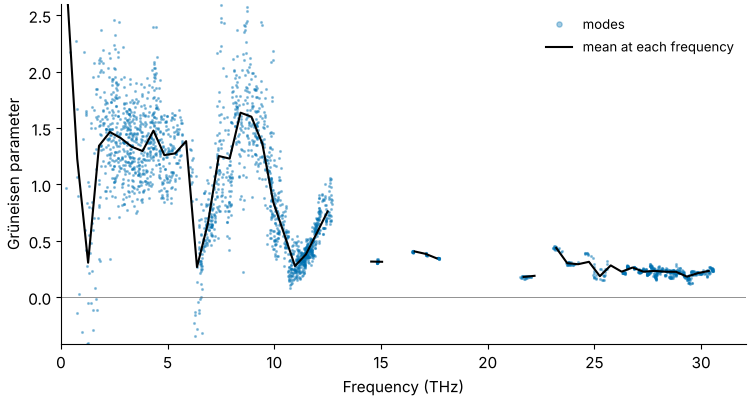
The volume Grüneisen parameters of 2,500 modes of S38 picked at random from the mesh, of which 24 lie outside the plot. A positive one softens as the crystal swells. Modes with a negative one hold 1.8% of the heat capacity at 300 K.

#### Expansion to first order

Warming at a fixed cell builds up a thermal pressure, positive in compression, whose slope with temperature is Σ c·γᵢ/V over the modes, where c is a mode's heat capacity. Letting the cell yield turns that into α = S·Σ c·γ/V. At 300 K, Cv = 2.2095 k per atom and V = 12.519 Å³ per atom, so Cv/V = 2.4367 MPa/K.

| Direction | γ, weighted by heat capacity | Thermal pressure's slope (MPa/K) | α (10⁻⁶/K) |
| --- | --- | --- | --- |
| xx | 0.944 | 2.301 | 6.02 |
| yy | 0.752 | 1.833 | 7.38 |
| zz | 1.236 | 3.013 | 44.38 |
| yz | −0.188 | −0.458 | −6.59 |
| xz | 0.111 | 0.270 | 10.58 |
| xy | −0.066 | −0.160 | −3.74 |

The first three add up to a volume coefficient of 57.8×10⁻⁶/K, and the shears are engineering strains. The tensor's principal values are 4.5, 7.8, 45.4×10⁻⁶/K. Zero-point motion alone swells the static cell by 1.17% in volume. The heat capacity at constant pressure adds T·V·α·C·α, which is 0.0456 k per atom at 300 K.

| T (K) | γ = αBV/Cv | α along a (10⁻⁶/K) | along b | along c | α volume | Volume over the static one (%) | Cp (J/(K mol of atoms)) |
| --- | --- | --- | --- | --- | --- | --- | --- |
| 30 | 1.212 | −4.57 | −4.69 | 12.72 | 6.76 | 1.172 | 1.601 |
| 40 | 1.256 | −5.89 | −4.40 | 17.41 | 11.69 | 1.181 | 2.674 |
| 50 | 1.260 | −6.52 | −3.72 | 21.07 | 16.43 | 1.195 | 3.748 |
| 75 | 1.207 | −5.92 | −1.64 | 27.18 | 26.53 | 1.249 | 6.331 |
| 100 | 1.139 | −3.89 | 0.46 | 30.83 | 34.46 | 1.326 | 8.730 |
| 125 | 1.083 | −1.69 | 2.25 | 33.16 | 40.56 | 1.420 | 10.821 |
| 150 | 1.041 | 0.22 | 3.70 | 34.73 | 45.17 | 1.527 | 12.568 |
| 200 | 0.980 | 3.02 | 5.72 | 36.66 | 51.39 | 1.770 | 15.246 |
| 250 | 0.935 | 4.81 | 7.00 | 37.79 | 55.24 | 2.037 | 17.219 |
| 300 | 0.902 | 6.02 | 7.87 | 38.51 | 57.78 | 2.320 | 18.749 |
| 350 | 0.876 | 6.87 | 8.47 | 39.02 | 59.57 | 2.614 | 19.967 |
| 400 | 0.855 | 7.50 | 8.91 | 39.38 | 60.87 | 2.915 | 20.947 |
| 450 | 0.840 | 7.96 | 9.24 | 39.65 | 61.84 | 3.222 | 21.744 |
| 500 | 0.828 | 8.32 | 9.50 | 39.86 | 62.59 | 3.533 | 22.399 |
| 600 | 0.810 | 8.82 | 9.85 | 40.15 | 63.63 | 4.165 | 23.404 |
| 700 | 0.799 | 9.15 | 10.09 | 40.34 | 64.30 | 4.805 | 24.136 |

Under 30 K the mesh is too coarse for the few modes that count. By 800 K the strain from warming has passed 1.7% in the mean or 3% in one direction, and a theory of first order gives no value.

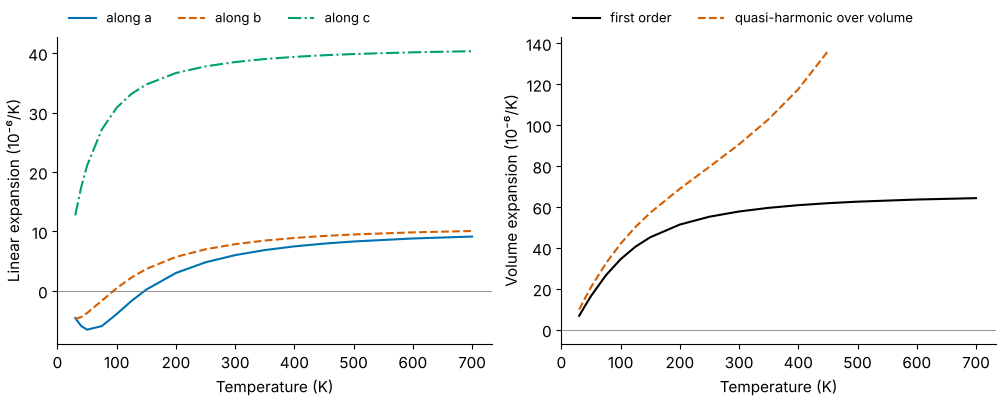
The coefficients of thermal expansion of S38, along the conventional cell's axes to first order (left) and of its volume (right). The first-order curves end before the strain from warming passes 1.7% in the mean or 3% in one direction. The quasi-harmonic curve ends where its least free energy leaves the volumes in the fit, or at 1,000 K.

#### The quasi-harmonic approximation over volume

At each of these volumes the cell's shape and the atoms were relaxed in the static potential, and the phonons were calculated again. Energies are in meV per atom, the static one being measured from the static minimum.

| Change (%) | Volume (Å³/atom) | Static energy | Static pressure (GPa) | Lowest mode (THz) | Mean (THz) | Phonons' free energy at 0 K | 300 K | 600 K | 900 K | In the fit |
| --- | --- | --- | --- | --- | --- | --- | --- | --- | --- | --- |
| −3.5 | 12.081 | 1.91 | 1.515 | 0.25 | 11.991 | 74.39 | 44.21 | −43.37 | −166.77 | no |
| −2.0 | 12.269 | 0.63 | 0.820 | 0.11i | 11.892 | 73.77 | 42.71 | −46.13 | −170.83 | yes |
| −1.0 | 12.394 | 0.15 | 0.396 | 0.06i | 11.837 | 73.43 | 42.10 | −47.20 | −172.39 | yes |
| 0.0 | 12.519 | 0.00 | 0.000 | 0.04i | 11.780 | 73.08 | 41.43 | −48.41 | −174.16 | yes |
| 1.0 | 12.644 | 0.14 | −0.372 | 0.12 | 11.728 | 72.76 | 40.83 | −49.46 | −175.70 | yes |
| 2.0 | 12.769 | 0.58 | −0.722 | 0.09 | 11.670 | 72.40 | 40.02 | −50.95 | −177.88 | yes |
| 3.5 | 12.957 | 1.69 | −1.178 | 0.08i | 11.598 | 71.95 | 38.93 | −52.97 | −180.86 | yes |
| 5.0 | 13.145 | 3.30 | −1.545 | 0.11i | 11.537 | 71.57 | 37.82 | −55.06 | −183.96 | yes |
| 7.0 | 13.395 | 5.81 | −1.538 | 0.15i | 11.603 | 71.98 | 38.06 | −54.81 | −183.66 | no |
| 9.5 | 13.708 | 8.99 | −1.729 | 0.20i | 11.596 | 71.93 | 37.62 | −55.69 | −184.98 | no |

Modes that are imaginary or under 0.1 THz are left out of the sums, and take their entropy with them. So the fit uses the longest run of volumes round the static one in which a real lowest mode keeps a third of its frequency, the share that is left out changes by under 0.05%, the cell relaxed, and the results lie on smooth curves.

The static energy is fitted by a third-order Birch–Murnaghan curve, which gives the calculated pressures within 0.03 GPa, and the phonons' free energy by a parabola, which misses it at 300 K by at most 0.070 meV per atom. Their sum F is least at the equilibrium volume. There B = V·∂²F/∂V², α = (∂s/∂V)/B with s the entropy, and Cp = Cv + T·V·B·α².

| T (K) | Volume (Å³/atom) | B (GPa) | α volume (10⁻⁶/K) | The same to first order | Cp (J/(K mol of atoms)) |
| --- | --- | --- | --- | --- | --- |
| 0 | 12.6583 | 37.5 | 0.0 | 0.0 | 0.000 |
| 50 | 12.6636 | 36.9 | 20.7 | 16.4 | 3.818 |
| 75 | 12.6719 | 36.2 | 32.3 | 26.5 | 6.418 |
| 100 | 12.6837 | 35.5 | 42.1 | 34.5 | 8.827 |
| 125 | 12.6984 | 34.6 | 50.2 | 40.6 | 10.922 |
| 150 | 12.7155 | 33.8 | 57.1 | 45.2 | 12.674 |
| 200 | 12.7558 | 32.0 | 68.9 | 51.4 | 15.371 |
| 250 | 12.8033 | 30.1 | 79.6 | 55.2 | 17.387 |
| 300 | 12.8579 | 28.1 | 90.6 | 57.8 | 18.997 |
| 350 | 12.9201 | 26.1 | 102.9 | 59.6 | 20.339 |
| 400 | 12.9913 | 23.9 | 117.6 | 60.9 | 21.511 |
| 450 | 13.0737 | 21.6 | 136.2 | 61.8 | 22.602 |

By 500 K the least free energy has left the volumes in the fit, and no value is given.

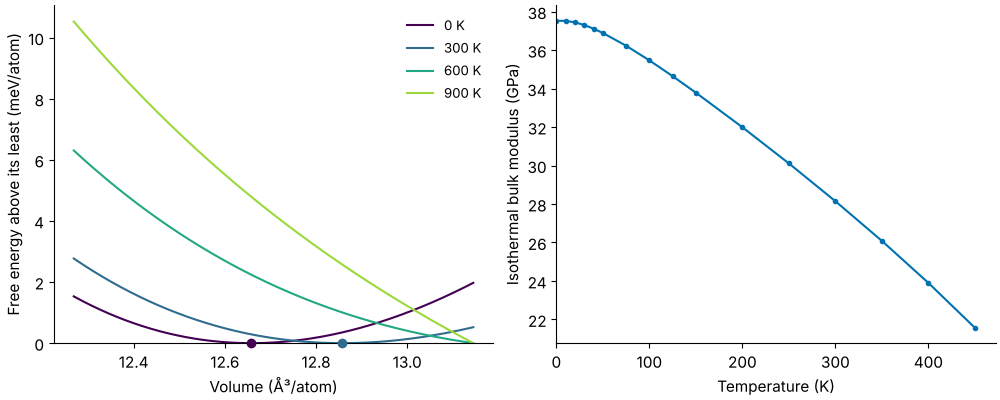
The fitted quasi-harmonic free energy of S38 against volume, each curve measured from its own lowest value, with a dot on each minimum that lies inside the range (left). The bulk modulus is the curvature at the minimum (right).

#### Error bars

The first-order calculation was repeated with a supercell of 1452 atoms, a mesh of 6×6×4 and strains of ±1.0%. Its lowest mode is 0.37 THz. At 300 K the two runs give the following.

| Run | α along a (10⁻⁶/K) | along b | along c | α volume | γ = αBV/Cv | Static B (GPa) | Cp (J/(K mol of atoms)) | Entropy (J/(K mol of atoms)) |
| --- | --- | --- | --- | --- | --- | --- | --- | --- |
| Main | 6.02 | 7.87 | 38.51 | 57.78 | 0.90 | 38.02 | 18.75 | 21.15 |
| Repeated | 10.83 | 10.14 | 36.74 | 54.76 | 0.86 | 38.23 | 18.73 | 21.16 |

The fit over volume was repeated without an outer volume.

| Fit | B (GPa) | α volume (10⁻⁶/K) |
| --- | --- | --- |
| All volumes | 28.15 | 90.63 |
| Without the smallest | 28.44 | 89.56 |
| Without the largest | 27.72 | 94.98 |

| Value | Source | Arithmetic | Change |
| --- | --- | --- | --- |
| Volume expansion, first order (10⁻⁶/K) | supercell, mesh and strain | 54.76 − 57.78 | −3.02 |
| Volume expansion, first order (10⁻⁶/K) | the two theories | 90.63 − 57.78 | 32.85 |
| Volume expansion, quasi-harmonic over volume (10⁻⁶/K) | the two theories | 57.78 − 90.63 | −32.85 |
| Volume expansion, quasi-harmonic over volume (10⁻⁶/K) | the fit's range | 94.98 − 90.63 | 4.35 |
| Grüneisen parameter, αBV/Cv | supercell, mesh and strain | 0.86 − 0.90 | −0.04 |
| Grüneisen parameter, αBV/Cv | the two theories | 32.85 × 0.0156, which is BV/Cv in 10⁶ K | 0.51 |
| Cp (J/(K mol of atoms)) | supercell, mesh and strain | 18.73 − 18.75 | −0.02 |
| Cp (J/(K mol of atoms)) | the expansion's bar | 2 × 32.99/57.78 × 0.38, which is Cp − Cv | 0.43 |
| Vibrational entropy (J/(K mol of atoms)) | supercell, mesh and strain | 21.16 − 21.15 | 0.01 |
| Static bulk modulus (GPa) | supercell, mesh and strain | 38.23 − 38.02 | 0.21 |
| Bulk modulus, quasi-harmonic over volume (GPa) | the fit's range | 27.72 − 28.15 | −0.43 |

A value's bar is the root of the sum of the squares of its changes, and at least one in the last place that is printed.

### The polymorph's values

| At 300 K | Value | Error bar | The bar covers |
| --- | --- | --- | --- |
| Volume expansion, first order (10⁻⁶/K) | 57.8 | ±33.0 | supercell, mesh and strain; the two theories |
| Volume expansion, quasi-harmonic over volume (10⁻⁶/K) | 90.6 | ±33.1 | the two theories; the fit's range |
| Grüneisen parameter, αBV/Cv | 0.90 | ±0.51 | supercell, mesh and strain; the two theories |
| Cp (J/(K mol of atoms)) | 18.75 | ±0.43 | supercell, mesh and strain; the expansion's bar |
| Vibrational entropy (J/(K mol of atoms)) | 21.15 | ±0.01 | supercell, mesh and strain |
| Static bulk modulus (GPa) | 38.0 | ±0.2 | supercell, mesh and strain |
| Bulk modulus, quasi-harmonic over volume (GPa) | 28.1 | ±0.4 | the fit's range |
| Cp (J/(g K)) | 0.832 | ±0.019 | supercell, mesh and strain; the expansion's bar |
| Debye temperature of the hot limit, from the mean square frequency (K) | 916 | not calculated | nothing |

The linear expansion of S38 at 300 K, to first order and in 10⁻⁶/K, is:

| Run | Along a | Along b | Along c | Least principal value | Middle | Greatest |
| --- | --- | --- | --- | --- | --- | --- |
| Main | 6.0 | 7.9 | 38.5 | 4.5 | 7.8 | 45.4 |
| Repeated with other settings | 10.8 | 10.1 | 36.7 | 3.1 | 11.5 | 40.1 |

As a test, six supercells were drawn from the harmonic phonons' own distribution of displacements, with zero-point motion. This is the rms force that the harmonic constants miss in them, as a share of the whole, at the first of 100, 300 and 600 K where it passes 40%. The test's supercell is smaller than the phonons', and has harmonic constants of its own. A large share need not shift an element's mean frequency much.

| T (K) | All atoms of S38 | Li | O | Na | Cr | Cu |
| --- | --- | --- | --- | --- | --- | --- |
| 100 | 18% | 36% | 19% | 30% | 17% | 40% |
| 600 | 46% | 72% | 50% | 83% | 33% | 78% |

No bar covers anharmonicity beyond the quasi-harmonic level or the functional's error. In S38 46% of the rms force at 600 K isn't harmonic, so its values at that temperature and above are rough. For Cu in S38 40% of the rms force isn't harmonic at 100 K, so that element's motion is rough from there. No separate long-range electric term is added to the phonons, so the splitting of longitudinal from transverse optical modes is missing at Γ and rough near it. Values above room temperature assume that the phase survives.

The route over volume fits a parabola to the phonons' free energy and entropy. On the same volumes, other polynomials give:

| T (K) | Fit | Volume expansion (10⁻⁶/K) | Bulk modulus (GPa) |
| --- | --- | --- | --- |
| 400 | Parabola, as above | 117.6 | 23.9 |
| 400 | Cubic | 98.6 | 28.1 |
| 400 | Quartic | 85.3 | 33.0 |

So these quasi-harmonic values hang on the fit's order, which no bar covers. The higher orders also follow the noise more, so they don't replace the parabola's.

## Thermal conductivity of the lattice of polymorph S38

The phonons here are calculated in the learned interatomic potential that was used for the structure search.

Phonons carry heat in two ways. Each mode travels as a particle until it is scattered, which gives κ = Σ c·v·v·τ/V from its heat capacity c, group velocity v and lifetime τ. Where branches lie closer together than their widths, heat also passes between them like a wave. That second part, the coherence, comes from the terms of the Green–Kubo formula that join two different branches at one wave vector, each weighted by a Lorentzian of their difference in frequency with the sum of their widths. It is negligible in simple crystals, but its share grows with temperature, and it can dominate in large or soft cells. Both need the modes' widths, and so the cubic part of the energy.

### Polymorph S38

The structure (44 atoms in the primitive cell) is at rest in the potential, and its harmonic constants come from a supercell of 3476 atoms.

#### How anharmonic it is

Six supercells were drawn at each temperature from the harmonic phonons' own distribution of displacements, with zero-point motion and without modes under 0.3 THz. The measure is the rms of the force that the harmonic constants miss, over the rms of the whole force. The test's supercell is smaller than the phonons', and has harmonic constants of its own. Perturbation theory is taken here to be rough where that passes 0.4.

| T (K) | All atoms | Li | O | Na | Cr | Cu |
| --- | --- | --- | --- | --- | --- | --- |
| 100 | 0.185 | 0.364 | 0.190 | 0.296 | 0.171 | 0.402 |
| 300 | 0.294 | 0.547 | 0.322 | 0.641 | 0.235 | 0.612 |
| 600 | 0.458 | 0.724 | 0.500 | 0.826 | 0.327 | 0.776 |

#### Third-order force constants

Each atom of the primitive cell was moved by ±0.03 Å along each axis, together with each atom within 4.89 Å of it, in a supercell of 176 atoms. That took 63,576 supercells. From the force F on a third atom, Φ = −[F(+,+) − F(+,−) − F(−,+) + F(−,−)]/(4h²), where h is the step. The constants were kept for the 34,052 ordered sets of three atoms, the first in the primitive cell, that all lie within that range of one another. They should not depend on the order of the three, and averaging over the orders changed them by 0.25%. They should also sum to zero over any one atom, since moving the whole crystal costs nothing. The cut-off breaks that rule slightly, and restoring it changed them by 1.00%.

#### Widths

A mode decays into two others, or merges with one, at a rate given by the golden rule, and its width is that rate over 2π. The sum runs over a mesh of 90 wave vectors, of which 46 are distinct, with tetrahedra for the conservation of energy. Natural isotopes add a width that doesn't depend on temperature. Widths here are full widths in THz, and a lifetime is τ = 1/(2π × width). These are the optical modes at Γ. The rule fails for a mode that is wider than its frequency, and overstates the isotopes' width in a flat branch. No separate long-range electric term is added to the phonons, so the splitting of longitudinal from transverse optical modes is missing at Γ and rough near it.

| Mode | THz | Width at 100 K | 300 K | 600 K | From isotopes | Lifetime at 300 K (ps) |
| --- | --- | --- | --- | --- | --- | --- |
| 4 | 1.25 | 0.1039 | 0.3712 | 0.7605 | 0.0000 | 0.429 |
| 5 | 1.42 | 0.0774 | 0.2823 | 0.5802 | 0.0000 | 0.564 |
| 6 | 1.56 | 0.0617 | 0.2148 | 0.4378 | 0.0000 | 0.741 |
| 7 | 2.13 | 0.0296 | 0.1151 | 0.2389 | 0.0001 | 1.38 |
| 8 | 2.22 | 0.1330 | 0.4485 | 0.9107 | 0.0001 | 0.355 |
| 9 | 2.28 | 0.0453 | 0.1617 | 0.3314 | 0.0001 | 0.984 |
| 10 | 2.54 | 0.0946 | 0.3114 | 0.6315 | 0.0004 | 0.510 |
| 11 | 2.58 | 0.0566 | 0.2029 | 0.4177 | 0.0001 | 0.784 |
| 12 | 2.68 | 0.0501 | 0.1774 | 0.3632 | 0.0001 | 0.897 |
| 13 | 2.71 | 0.0435 | 0.1623 | 0.3360 | 0.0002 | 0.979 |
| 14 | 2.77 | 0.0662 | 0.2241 | 0.4568 | 0.0001 | 0.710 |
| 15 | 2.84 | 0.0591 | 0.2104 | 0.4318 | 0.0002 | 0.756 |
| 16 | 2.85 | 0.0979 | 0.3262 | 0.6638 | 0.0002 | 0.488 |
| 17 | 3.04 | 0.1379 | 0.4428 | 0.8954 | 0.0002 | 0.359 |
| 18 | 3.13 | 0.1117 | 0.3731 | 0.7582 | 0.0009 | 0.426 |
| 19 | 3.20 | 0.1191 | 0.3926 | 0.7971 | 0.0001 | 0.405 |
| 20 | 3.29 | 0.0813 | 0.2661 | 0.5397 | 0.0001 | 0.598 |
| 21 | 3.49 | 0.1968 | 0.6225 | 1.2570 | 0.0003 | 0.256 |
| 22 | 3.56 | 0.0546 | 0.1910 | 0.3910 | 0.0004 | 0.831 |
| 23 | 3.59 | 0.1253 | 0.3994 | 0.8071 | 0.0002 | 0.398 |
| 24 | 3.69 | 0.0637 | 0.2186 | 0.4462 | 0.0002 | 0.727 |
| 25 | 3.93 | 0.0894 | 0.2931 | 0.5955 | 0.0004 | 0.542 |
| 26 | 4.00 | 0.0563 | 0.1904 | 0.3883 | 0.0002 | 0.835 |
| 27 | 4.04 | 0.1217 | 0.3937 | 0.7979 | 0.0003 | 0.404 |
| 28 | 4.10 | 0.1091 | 0.3667 | 0.7466 | 0.0004 | 0.434 |
| 29 | 4.17 | 0.1372 | 0.4445 | 0.9008 | 0.0001 | 0.358 |
| 30 | 4.29 | 0.0622 | 0.2027 | 0.4113 | 0.0005 | 0.783 |
| 31 | 4.34 | 0.1044 | 0.3407 | 0.6908 | 0.0002 | 0.467 |
| 32 | 4.44 | 0.0721 | 0.2431 | 0.4954 | 0.0002 | 0.654 |
| 33 | 4.62 | 0.1269 | 0.4118 | 0.8374 | 0.0003 | 0.386 |
| 34 | 4.69 | 0.1046 | 0.3338 | 0.6757 | 0.0003 | 0.476 |
| 35 | 4.74 | 0.0621 | 0.2213 | 0.4543 | 0.0005 | 0.718 |
| 36 | 4.97 | 0.1463 | 0.4608 | 0.9322 | 0.0002 | 0.345 |
| 37 | 5.02 | 0.1387 | 0.4471 | 0.9095 | 0.0005 | 0.356 |
| 38 | 5.20 | 0.0846 | 0.2817 | 0.5760 | 0.0002 | 0.564 |
| 39 | 5.37 | 0.2103 | 0.6531 | 1.3179 | 0.0006 | 0.243 |
| 40 | 5.47 | 0.1699 | 0.5384 | 1.0889 | 0.0000 | 0.296 |
| 41 | 6.39 | 0.1340 | 0.4303 | 0.8709 | 0.0034 | 0.367 |
| 42 | 6.58 | 0.1325 | 0.4279 | 0.8680 | 0.0073 | 0.366 |
| 43 | 6.67 | 0.1904 | 0.6035 | 1.2212 | 0.0062 | 0.261 |
| 44 | 6.79 | 0.1421 | 0.4700 | 0.9556 | 0.0035 | 0.336 |
| 45 | 6.87 | 0.1842 | 0.5767 | 1.1653 | 0.0033 | 0.274 |
| 46 | 6.94 | 0.1195 | 0.3789 | 0.7672 | 0.0010 | 0.419 |
| 47 | 7.07 | 0.2191 | 0.7086 | 1.4361 | 0.0088 | 0.222 |
| 48 | 7.24 | 0.2117 | 0.6548 | 1.3229 | 0.0076 | 0.240 |
| 49 | 7.34 | 0.2822 | 0.8954 | 1.8125 | 0.0520 | 0.168 |
| 50 | 7.44 | 0.1757 | 0.5679 | 1.1518 | 0.0110 | 0.275 |
| 51 | 7.55 | 0.1607 | 0.5114 | 1.0356 | 0.0073 | 0.307 |
| 52 | 7.66 | 0.2487 | 0.7477 | 1.5038 | 0.0206 | 0.207 |
| 53 | 7.83 | 0.3067 | 0.9387 | 1.8941 | 0.0429 | 0.162 |
| 54 | 7.86 | 0.2231 | 0.7862 | 1.6106 | 0.0405 | 0.193 |
| 55 | 8.06 | 0.2961 | 0.9182 | 1.8534 | 0.0501 | 0.164 |
| 56 | 8.10 | 0.2001 | 0.6249 | 1.2625 | 0.0000 | 0.255 |
| 57 | 8.18 | 0.1906 | 0.5790 | 1.1670 | 0.0342 | 0.260 |
| 58 | 8.26 | 0.3269 | 0.9117 | 1.8174 | 0.0526 | 0.165 |
| 59 | 8.47 | 0.3178 | 1.0407 | 2.1160 | 0.2226 | 0.126 |
| 60 | 8.55 | 0.3731 | 1.1186 | 2.2483 | 0.0222 | 0.140 |
| 61 | 8.74 | 0.3959 | 1.2035 | 2.4215 | 0.1192 | 0.120 |
| 62 | 8.81 | 0.3851 | 1.1952 | 2.4114 | 0.3844 | 0.101 |
| 63 | 8.88 | 0.4468 | 1.3910 | 2.8128 | 0.0003 | 0.114 |
| 64 | 9.04 | 0.3801 | 1.1851 | 2.3966 | 0.1957 | 0.115 |
| 65 | 9.27 | 0.3008 | 0.9232 | 1.8622 | 0.0377 | 0.166 |
| 66 | 9.30 | 0.2367 | 0.6891 | 1.3815 | 0.0285 | 0.222 |
| 67 | 9.40 | 0.2613 | 0.8241 | 1.6671 | 0.0676 | 0.178 |
| 68 | 9.53 | 0.2719 | 0.8202 | 1.6501 | 0.1463 | 0.165 |
| 69 | 9.73 | 0.2428 | 0.6826 | 1.3608 | 0.0198 | 0.227 |
| 70 | 9.78 | 0.1929 | 0.5368 | 1.0701 | 0.0404 | 0.276 |
| 71 | 9.81 | 0.4505 | 1.3175 | 2.6399 | 0.0672 | 0.115 |
| 72 | 9.88 | 0.2225 | 0.6563 | 1.3172 | 0.0368 | 0.230 |
| 73 | 9.98 | 0.2077 | 0.5826 | 1.1603 | 0.0188 | 0.265 |
| 74 | 10.11 | 0.2176 | 0.6247 | 1.2504 | 0.0216 | 0.246 |
| 75 | 10.13 | 0.2107 | 0.5873 | 1.1700 | 0.0457 | 0.251 |
| 76 | 10.36 | 0.1756 | 0.4693 | 0.9329 | 0.0067 | 0.334 |
| 77 | 10.55 | 0.2806 | 0.7309 | 1.4410 | 0.0603 | 0.201 |
| 78 | 10.65 | 0.2278 | 0.5944 | 1.1763 | 0.0344 | 0.253 |
| 79 | 10.71 | 0.1513 | 0.3760 | 0.7372 | 0.0047 | 0.418 |
| 80 | 10.89 | 0.1266 | 0.3264 | 0.6471 | 0.0065 | 0.478 |
| 81 | 10.98 | 0.2152 | 0.5198 | 1.0149 | 0.0083 | 0.301 |
| 82 | 11.06 | 0.0882 | 0.2098 | 0.4104 | 0.0119 | 0.718 |
| 83 | 11.15 | 0.1731 | 0.4227 | 0.8283 | 0.0096 | 0.368 |
| 84 | 11.17 | 0.1676 | 0.4009 | 0.7826 | 0.0085 | 0.389 |
| 85 | 11.29 | 0.1680 | 0.4049 | 0.7899 | 0.0025 | 0.391 |
| 86 | 11.40 | 0.2005 | 0.4795 | 0.9351 | 0.0063 | 0.328 |
| 87 | 11.45 | 0.1597 | 0.3760 | 0.7311 | 0.0047 | 0.418 |
| 88 | 11.49 | 0.1489 | 0.3571 | 0.6995 | 0.0118 | 0.432 |
| 89 | 11.54 | 0.1739 | 0.4020 | 0.7797 | 0.0137 | 0.383 |
| 90 | 11.57 | 0.1767 | 0.4154 | 0.8095 | 0.0043 | 0.379 |
| 91 | 11.63 | 0.1367 | 0.3159 | 0.6130 | 0.0108 | 0.487 |
| 92 | 11.70 | 0.2096 | 0.4746 | 0.9169 | 0.0090 | 0.329 |
| 93 | 11.76 | 0.0889 | 0.2056 | 0.4001 | 0.0069 | 0.749 |
| 94 | 11.86 | 0.2204 | 0.5096 | 0.9893 | 0.0124 | 0.305 |
| 95 | 11.91 | 0.2146 | 0.4734 | 0.9106 | 0.0069 | 0.331 |
| 96 | 11.98 | 0.2153 | 0.4869 | 0.9402 | 0.0037 | 0.324 |
| 97 | 12.09 | 0.1787 | 0.4200 | 0.8192 | 0.0108 | 0.369 |
| 98 | 12.28 | 0.2142 | 0.4804 | 0.9322 | 0.0437 | 0.304 |
| 99 | 12.42 | 0.2254 | 0.4964 | 0.9545 | 0.0175 | 0.310 |
| 100 | 12.56 | 0.1729 | 0.3871 | 0.7475 | 0.0265 | 0.385 |
| 101 | 14.85 | 0.1655 | 0.3697 | 0.7395 | 0.1058 | 0.335 |
| 102 | 16.49 | 0.1983 | 0.3850 | 0.7447 | 0.2451 | 0.253 |
| 103 | 17.12 | 0.1091 | 0.2050 | 0.3906 | 0.3691 | 0.277 |
| 104 | 17.69 | 0.1610 | 0.3009 | 0.5723 | 0.1964 | 0.320 |
| 105 | 21.66 | 0.1273 | 0.2392 | 0.4503 | 0.0451 | 0.560 |
| 106 | 23.02 | 0.0902 | 0.1659 | 0.3098 | 0.0000 | 0.959 |
| 107 | 23.71 | 0.1258 | 0.2490 | 0.4711 | 0.0213 | 0.589 |
| 108 | 24.66 | 0.2194 | 0.4023 | 0.7431 | 0.0156 | 0.381 |
| 109 | 25.19 | 0.1726 | 0.3218 | 0.5959 | 0.0000 | 0.495 |
| 110 | 26.34 | 0.1042 | 0.2323 | 0.4450 | 0.0796 | 0.510 |
| 111 | 26.50 | 0.1159 | 0.2397 | 0.4500 | 0.0000 | 0.664 |
| 112 | 26.92 | 0.0585 | 0.1596 | 0.3183 | 0.0346 | 0.820 |
| 113 | 27.16 | 0.0513 | 0.1263 | 0.2452 | 0.0470 | 0.918 |
| 114 | 27.38 | 0.0432 | 0.0835 | 0.1543 | 0.0183 | 1.56 |
| 115 | 27.64 | 0.0368 | 0.0772 | 0.1455 | 0.0411 | 1.35 |
| 116 | 27.67 | 0.0822 | 0.1331 | 0.2335 | 0.0304 | 0.973 |
| 117 | 27.83 | 0.0384 | 0.0911 | 0.1753 | 0.0333 | 1.28 |
| 118 | 27.87 | 0.0508 | 0.1222 | 0.2368 | 0.0242 | 1.09 |
| 119 | 28.01 | 0.0345 | 0.0829 | 0.1597 | 0.0141 | 1.64 |
| 120 | 28.18 | 0.0423 | 0.0963 | 0.1828 | 0.0162 | 1.41 |
| 121 | 28.31 | 0.0349 | 0.0648 | 0.1180 | 0.0193 | 1.89 |
| 122 | 28.56 | 0.0298 | 0.0668 | 0.1264 | 0.0556 | 1.30 |
| 123 | 28.70 | 0.0387 | 0.0882 | 0.1681 | 0.0717 | 0.995 |
| 124 | 28.81 | 0.0298 | 0.0650 | 0.1222 | 0.0128 | 2.05 |
| 125 | 28.90 | 0.0283 | 0.0608 | 0.1140 | 0.0127 | 2.16 |
| 126 | 29.17 | 0.0370 | 0.0858 | 0.1630 | 0.0571 | 1.11 |
| 127 | 29.43 | 0.0204 | 0.0436 | 0.0812 | 0.0580 | 1.57 |
| 128 | 29.48 | 0.0199 | 0.0417 | 0.0775 | 0.0317 | 2.17 |
| 129 | 29.65 | 0.0414 | 0.0726 | 0.1289 | 0.0152 | 1.81 |
| 130 | 29.83 | 0.0273 | 0.0557 | 0.1024 | 0.0072 | 2.53 |
| 131 | 29.89 | 0.0121 | 0.0246 | 0.0452 | 0.0150 | 4.01 |
| 132 | 30.42 | 0.0360 | 0.0685 | 0.1237 | 0.0205 | 1.79 |

Over the whole mesh at 300 K, with the branches numbered by frequency and the means weighted by heat capacity:

| Branch | Mean THz | Heat capacity (kJ/(m³ K)) | Mean speed (km/s) | Mean width (THz) | Particle conductivity (mW/(m K)) |
| --- | --- | --- | --- | --- | --- |
| 1 | 1.06 | 24.7 | 1.222 | 0.2638 | 16.9 |
| 2 | 1.23 | 24.7 | 1.258 | 0.2201 | 40.6 |
| 3 | 1.45 | 24.7 | 0.982 | 0.2365 | 10.4 |
| 4 | 1.61 | 24.9 | 0.925 | 0.2308 | 7.1 |
| 5 | 1.76 | 24.9 | 0.848 | 0.2071 | 6.6 |
| 6 | 1.92 | 24.9 | 0.666 | 0.1950 | 4.5 |
| 7 | 2.07 | 24.8 | 0.638 | 0.2196 | 3.6 |
| 8 | 2.20 | 24.8 | 0.590 | 0.2271 | 3.3 |
| 9 | 2.32 | 24.8 | 0.476 | 0.2863 | 1.4 |
| 10 | 2.44 | 24.7 | 0.433 | 0.3603 | 1.0 |
| 11 | 2.53 | 24.7 | 0.411 | 0.3587 | 0.8 |
| 12 | 2.63 | 24.7 | 0.506 | 0.2790 | 1.7 |
| 13 | 2.72 | 24.7 | 0.423 | 0.2453 | 1.3 |
| 14 | 2.81 | 24.6 | 0.405 | 0.2646 | 1.1 |
| 15 | 2.91 | 24.6 | 0.379 | 0.2731 | 0.9 |
| 16 | 2.99 | 24.6 | 0.466 | 0.2606 | 1.4 |
| 17 | 3.09 | 24.6 | 0.430 | 0.2627 | 1.2 |
| 18 | 3.18 | 24.5 | 0.437 | 0.2442 | 1.3 |
| 19 | 3.27 | 24.5 | 0.372 | 0.2857 | 0.8 |
| 20 | 3.35 | 24.5 | 0.364 | 0.2921 | 0.8 |
| 21 | 3.44 | 24.4 | 0.370 | 0.3288 | 0.7 |
| 22 | 3.54 | 24.4 | 0.371 | 0.3552 | 0.6 |
| 23 | 3.62 | 24.4 | 0.398 | 0.3447 | 0.7 |
| 24 | 3.72 | 24.3 | 0.352 | 0.3338 | 0.6 |
| 25 | 3.81 | 24.3 | 0.407 | 0.3249 | 0.8 |
| 26 | 3.90 | 24.3 | 0.414 | 0.3265 | 0.8 |
| 27 | 4.00 | 24.2 | 0.351 | 0.3197 | 0.6 |
| 28 | 4.11 | 24.2 | 0.334 | 0.3102 | 0.6 |
| 29 | 4.20 | 24.1 | 0.334 | 0.3349 | 0.5 |
| 30 | 4.30 | 24.1 | 0.306 | 0.3561 | 0.4 |
| 31 | 4.40 | 24.1 | 0.273 | 0.3745 | 0.3 |
| 32 | 4.52 | 24.0 | 0.409 | 0.3551 | 0.7 |
| 33 | 4.65 | 23.9 | 0.287 | 0.3699 | 0.4 |
| 34 | 4.75 | 23.9 | 0.304 | 0.3942 | 0.3 |
| 35 | 4.86 | 23.8 | 0.361 | 0.4437 | 0.5 |
| 36 | 4.96 | 23.8 | 0.359 | 0.4560 | 0.4 |
| 37 | 5.09 | 23.7 | 0.436 | 0.3948 | 0.7 |
| 38 | 5.23 | 23.7 | 0.374 | 0.3783 | 0.6 |
| 39 | 5.40 | 23.6 | 0.289 | 0.4682 | 0.3 |
| 40 | 5.60 | 23.5 | 0.483 | 0.5883 | 0.6 |
| 41 | 6.24 | 23.1 | 0.501 | 0.4814 | 0.8 |
| 42 | 6.46 | 23.0 | 0.348 | 0.4633 | 0.4 |
| 43 | 6.57 | 22.9 | 0.291 | 0.5114 | 0.2 |
| 44 | 6.71 | 22.8 | 0.343 | 0.5287 | 0.3 |
| 45 | 6.83 | 22.7 | 0.391 | 0.4743 | 0.5 |
| 46 | 6.98 | 22.6 | 0.319 | 0.5143 | 0.3 |
| 47 | 7.06 | 22.6 | 0.302 | 0.5638 | 0.3 |
| 48 | 7.22 | 22.5 | 0.309 | 0.5635 | 0.3 |
| 49 | 7.33 | 22.4 | 0.236 | 0.7077 | 0.1 |
| 50 | 7.42 | 22.3 | 0.300 | 0.7005 | 0.2 |
| 51 | 7.54 | 22.2 | 0.346 | 0.6169 | 0.3 |
| 52 | 7.64 | 22.2 | 0.347 | 0.6566 | 0.3 |
| 53 | 7.80 | 22.1 | 0.264 | 0.7161 | 0.2 |
| 54 | 7.90 | 22.0 | 0.244 | 0.7515 | 0.1 |
| 55 | 8.01 | 21.9 | 0.255 | 0.6542 | 0.1 |
| 56 | 8.15 | 21.8 | 0.215 | 0.9018 | 0.1 |
| 57 | 8.23 | 21.7 | 0.238 | 0.8668 | 0.1 |
| 58 | 8.36 | 21.6 | 0.279 | 0.9508 | 0.1 |
| 59 | 8.47 | 21.6 | 0.290 | 1.2259 | 0.1 |
| 60 | 8.61 | 21.5 | 0.300 | 1.2232 | 0.1 |
| 61 | 8.72 | 21.4 | 0.272 | 1.3552 | 0.1 |
| 62 | 8.82 | 21.3 | 0.197 | 1.3576 | 0.0 |
| 63 | 8.95 | 21.2 | 0.296 | 1.1408 | 0.1 |
| 64 | 9.08 | 21.1 | 0.312 | 0.9611 | 0.1 |
| 65 | 9.20 | 21.0 | 0.342 | 0.9779 | 0.2 |
| 66 | 9.38 | 20.8 | 0.362 | 0.9220 | 0.2 |
| 67 | 9.52 | 20.7 | 0.247 | 0.9387 | 0.1 |
| 68 | 9.63 | 20.6 | 0.431 | 0.9187 | 0.3 |
| 69 | 9.76 | 20.5 | 0.267 | 0.8452 | 0.1 |
| 70 | 9.84 | 20.5 | 0.291 | 0.8210 | 0.2 |
| 71 | 9.93 | 20.4 | 0.346 | 0.7616 | 0.2 |
| 72 | 10.01 | 20.3 | 0.330 | 0.7234 | 0.2 |
| 73 | 10.09 | 20.3 | 0.307 | 0.6760 | 0.2 |
| 74 | 10.19 | 20.2 | 0.281 | 0.7341 | 0.1 |
| 75 | 10.29 | 20.1 | 0.417 | 0.7313 | 0.3 |
| 76 | 10.51 | 19.9 | 0.270 | 0.5479 | 0.2 |
| 77 | 10.63 | 19.8 | 0.279 | 0.5057 | 0.2 |
| 78 | 10.76 | 19.7 | 0.264 | 0.4593 | 0.2 |
| 79 | 10.85 | 19.6 | 0.322 | 0.5336 | 0.3 |
| 80 | 10.93 | 19.5 | 0.271 | 0.4883 | 0.2 |
| 81 | 11.02 | 19.5 | 0.306 | 0.5006 | 0.2 |
| 82 | 11.10 | 19.4 | 0.227 | 0.4659 | 0.2 |
| 83 | 11.16 | 19.3 | 0.230 | 0.4848 | 0.2 |
| 84 | 11.23 | 19.3 | 0.254 | 0.4684 | 0.2 |
| 85 | 11.31 | 19.2 | 0.271 | 0.4406 | 0.2 |
| 86 | 11.39 | 19.1 | 0.258 | 0.4074 | 0.2 |
| 87 | 11.46 | 19.1 | 0.218 | 0.4368 | 0.1 |
| 88 | 11.51 | 19.0 | 0.177 | 0.4400 | 0.1 |
| 89 | 11.56 | 19.0 | 0.168 | 0.4400 | 0.1 |
| 90 | 11.62 | 18.9 | 0.187 | 0.4433 | 0.1 |
| 91 | 11.69 | 18.9 | 0.243 | 0.4623 | 0.2 |
| 92 | 11.76 | 18.8 | 0.275 | 0.4400 | 0.2 |
| 93 | 11.82 | 18.8 | 0.230 | 0.4548 | 0.1 |
| 94 | 11.90 | 18.7 | 0.214 | 0.5269 | 0.1 |
| 95 | 11.98 | 18.6 | 0.253 | 0.5604 | 0.1 |
| 96 | 12.07 | 18.5 | 0.304 | 0.7278 | 0.2 |
| 97 | 12.18 | 18.4 | 0.338 | 0.6509 | 0.2 |
| 98 | 12.35 | 18.3 | 0.262 | 0.7286 | 0.2 |
| 99 | 12.47 | 18.2 | 0.282 | 0.6487 | 0.1 |
| 100 | 12.63 | 18.0 | 0.221 | 0.7374 | 0.1 |
| 101 | 14.83 | 16.0 | 0.140 | 0.5138 | 0.0 |
| 102 | 16.49 | 14.5 | 0.054 | 0.5949 | 0.0 |
| 103 | 17.13 | 13.9 | 0.057 | 0.4931 | 0.0 |
| 104 | 17.69 | 13.4 | 0.074 | 0.5066 | 0.0 |
| 105 | 21.74 | 10.0 | 0.624 | 0.2847 | 0.9 |
| 106 | 23.19 | 8.9 | 0.518 | 0.2389 | 0.7 |
| 107 | 23.89 | 8.4 | 0.843 | 0.2531 | 1.6 |
| 108 | 24.84 | 7.7 | 0.691 | 0.3941 | 0.7 |
| 109 | 25.43 | 7.3 | 0.766 | 0.2297 | 1.4 |
| 110 | 26.37 | 6.8 | 0.187 | 0.2701 | 0.1 |
| 111 | 26.54 | 6.7 | 0.151 | 0.3477 | 0.0 |
| 112 | 26.89 | 6.5 | 0.177 | 0.2436 | 0.1 |
| 113 | 27.11 | 6.3 | 0.243 | 0.1684 | 0.2 |
| 114 | 27.34 | 6.2 | 0.325 | 0.1332 | 0.4 |
| 115 | 27.52 | 6.1 | 0.294 | 0.1283 | 0.3 |
| 116 | 27.64 | 6.0 | 0.181 | 0.1148 | 0.1 |
| 117 | 27.75 | 6.0 | 0.323 | 0.1008 | 0.4 |
| 118 | 27.87 | 5.9 | 0.266 | 0.1333 | 0.2 |
| 119 | 28.00 | 5.8 | 0.376 | 0.1354 | 0.4 |
| 120 | 28.16 | 5.8 | 0.384 | 0.1069 | 0.5 |
| 121 | 28.37 | 5.6 | 0.440 | 0.1023 | 0.8 |
| 122 | 28.55 | 5.5 | 0.260 | 0.1085 | 0.2 |
| 123 | 28.68 | 5.5 | 0.282 | 0.1251 | 0.3 |
| 124 | 28.89 | 5.4 | 0.414 | 0.0937 | 0.7 |
| 125 | 29.07 | 5.3 | 0.522 | 0.0905 | 1.3 |
| 126 | 29.27 | 5.2 | 0.329 | 0.1018 | 0.4 |
| 127 | 29.39 | 5.1 | 0.234 | 0.1106 | 0.2 |
| 128 | 29.53 | 5.1 | 0.367 | 0.0753 | 0.6 |
| 129 | 29.71 | 5.0 | 0.524 | 0.0713 | 1.2 |
| 130 | 29.97 | 4.8 | 0.348 | 0.0883 | 0.5 |
| 131 | 30.23 | 4.7 | 0.503 | 0.0773 | 1.1 |
| 132 | 30.50 | 4.6 | 0.304 | 0.1098 | 0.3 |

The heat capacity comes to 2.44 MJ/(m³ K), and the last column to 0.145 W/(m K). The mean mode moves at 0.37 km/s and has a width of 0.50 THz, against a mean spacing between branches of 30.61/132 = 0.23 THz. Weighted by the particle conductivity, the median speed is 1.35 km/s, the median lifetime 0.98 ps and the median mean free path 1.2 nm.

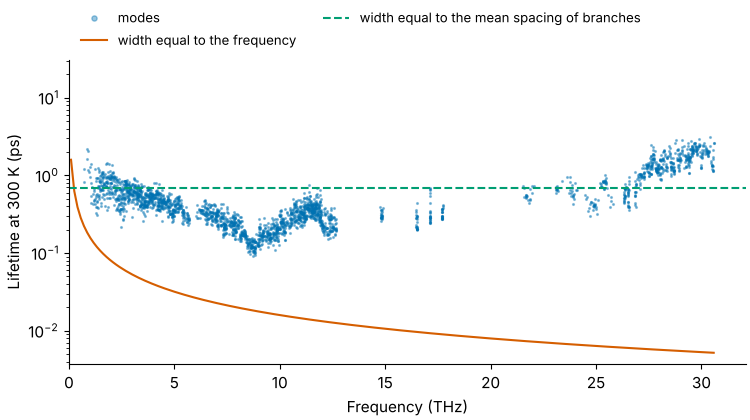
The lifetimes at 300 K of 2,500 modes of S38, picked at random from the mesh's distinct wave vectors. Modes below the dashed line overlap their neighbours, as do some above it where branches crowd. Below the solid line a mode would hardly oscillate, and none of those drawn lies there.

#### The conductivity

Conductivities are in W/(m K). x, y and z are the Cartesian axes in which the conventional cell's unit vectors are a = (1.000, 0.000, 0.000), b = (−0.138, 0.990, 0.000), c = (−0.226, −0.296, 0.928).

| T (K) | xx | yy | zz | yz | xz | xy | Mean as particles | Mean between branches | Mean in total | Width ÷ frequency, capped at 100%, mean by heat capacity |
| --- | --- | --- | --- | --- | --- | --- | --- | --- | --- | --- |
| 50 | 1.015 | 1.391 | 0.761 | −0.009 | 0.035 | −0.076 | 0.986 | 0.070 | 1.056 | 1.3% |
| 100 | 0.653 | 0.742 | 0.524 | −0.008 | 0.009 | −0.021 | 0.416 | 0.224 | 0.640 | 2.9% |
| 150 | 0.625 | 0.650 | 0.541 | −0.009 | 0.005 | −0.006 | 0.266 | 0.339 | 0.605 | 4.3% |
| 200 | 0.639 | 0.637 | 0.575 | −0.009 | 0.004 | 0.001 | 0.200 | 0.416 | 0.617 | 5.6% |
| 300 | 0.682 | 0.656 | 0.631 | −0.008 | 0.003 | 0.010 | 0.145 | 0.512 | 0.656 | 7.8% |
| 400 | 0.719 | 0.684 | 0.670 | −0.007 | 0.002 | 0.016 | 0.119 | 0.572 | 0.691 | 9.9% |
| 500 | 0.747 | 0.707 | 0.699 | −0.006 | 0.002 | 0.021 | 0.103 | 0.615 | 0.718 | 11.9% |
| 600 | 0.767 | 0.726 | 0.721 | −0.005 | 0.001 | 0.023 | 0.090 | 0.648 | 0.738 | 14.0% |
| 750 | 0.790 | 0.749 | 0.747 | −0.004 | 0.001 | 0.025 | 0.076 | 0.686 | 0.762 | 17.1% |
| 900 | 0.806 | 0.769 | 0.768 | −0.004 | 0.001 | 0.026 | 0.066 | 0.715 | 0.781 | 20.2% |

At 300 K the principal values are 0.628, 0.656 and 0.685, and the terms between branches give 78% of the mean. From 300 to 600 K the mean goes as T to the power 0.17, where particles with a classical heat capacity would give −1. The value at 50 K hangs on few modes, and is the least sure.

With the heat capacity C, the mean conductivity gives the diffusivity κ/C, which sets how fast a change of temperature spreads, and the effusivity √(κC), which sets how much heat a surface takes up.

| T (K) | κ (W/(m K)) | C (MJ/(m³ K)) | Diffusivity (mm²/s) | Effusivity (W √s/(m² K)) |
| --- | --- | --- | --- | --- |
| 100 | 0.640 | 1.15 | 0.556 | 860 |
| 300 | 0.656 | 2.44 | 0.269 | 1260 |
| 600 | 0.738 | 2.99 | 0.247 | 1480 |

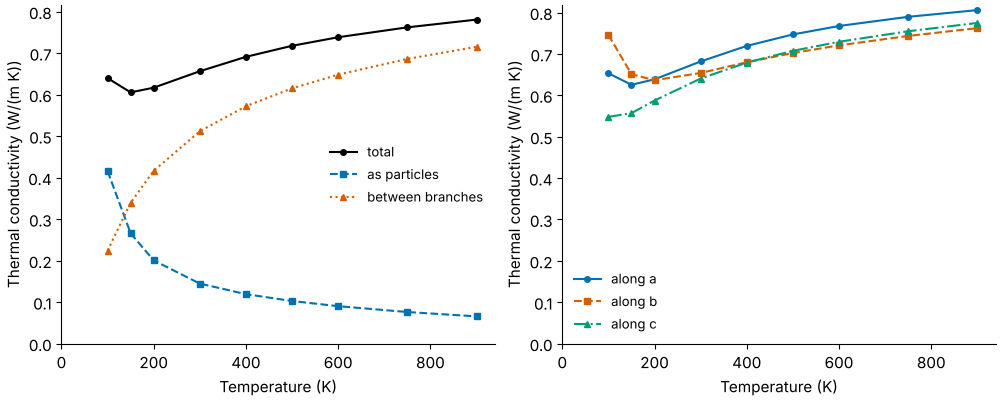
The lattice's thermal conductivity of S38, from the first run (on a mesh, with Lorentzian lines), as the mean over directions with its two parts (left), and in total along the conventional cell's axes (right).

#### Which phonons carry it

| Frequency (THz) | Particle conductivity at 300 K (mW/(m K)) |
| --- | --- |
| 0.00 to 1.53 | 68.7 |
| 1.53 to 3.06 | 33.7 |
| 3.06 to 4.59 | 11.3 |
| 4.59 to 6.12 | 3.9 |
| 6.12 to 7.65 | 3.7 |
| 7.65 to 9.18 | 1.4 |
| 9.18 to 10.70 | 2.4 |
| 10.70 to 12.23 | 3.3 |
| 12.23 to 13.76 | 0.5 |
| 13.76 to 15.29 | 0.0 |
| 15.29 to 16.82 | 0.0 |
| 16.82 to 18.35 | 0.0 |
| 18.35 to 19.88 | 0.0 |
| 19.88 to 21.41 | 0.0 |
| 21.41 to 22.94 | 0.9 |
| 22.94 to 24.47 | 2.3 |
| 24.47 to 26.00 | 2.0 |
| 26.00 to 27.53 | 0.9 |
| 27.53 to 29.05 | 4.3 |
| 29.05 to 30.58 | 5.2 |

| Mean free path up to (nm) | Share of the particle conductivity |
| --- | --- |
| 0.060 | 1.1% |
| 0.12 | 5.1% |
| 0.24 | 14.6% |
| 0.48 | 27.7% |
| 0.96 | 44.9% |
| 1.9 | 60.7% |
| 3.9 | 72.9% |
| 7.7 | 82.2% |
| 15 | 93.9% |

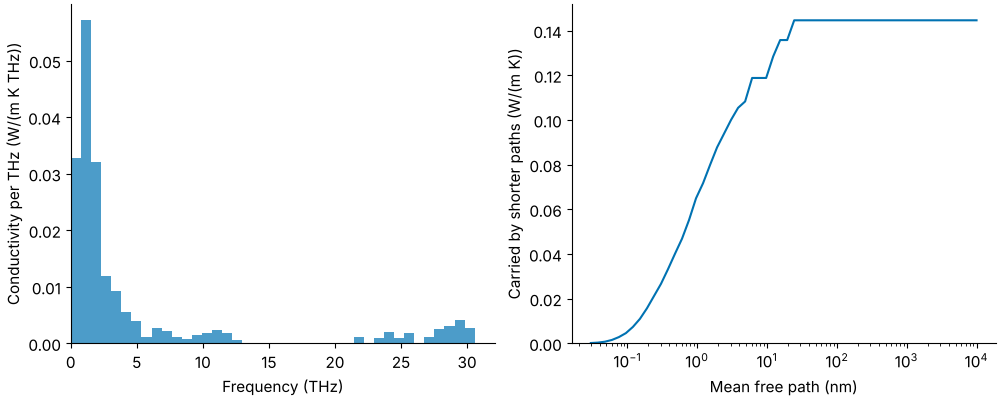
Which phonons of S38 carry the particle part of the conductivity at 300 K, by frequency (left) and accumulated over mean free path (right). Half of it comes from under 1.6 THz, and half from paths shorter than 1.2 nm.

Walls a distance L apart add a rate of about v/L to each mode. This is the mean conductivity with them, taking the terms between branches as unchanged, beside that of an isotopically pure crystal.

| T (K) | Large crystal | L = 10 nm | L = 30 nm | L = 100 nm | L = 1,000 nm | No isotopes |
| --- | --- | --- | --- | --- | --- | --- |
| 100 | 0.640 | 0.455 | 0.527 | 0.586 | 0.632 | 0.641 |
| 300 | 0.656 | 0.627 | 0.642 | 0.651 | 0.656 | 0.661 |
| 600 | 0.738 | 0.728 | 0.734 | 0.737 | 0.738 | 0.743 |

#### Convergence

At 300 K, as means over directions in W/(m K):

| Run | Wave vectors | Range of the constants (Å) | As particles | Between branches | Total |
| --- | --- | --- | --- | --- | --- |
| Main | 90 | 4.89 | 0.145 | 0.512 | 0.656 |
| Coarser mesh | 48 | 4.89 | 0.126 | 0.510 | 0.636 |
| Coarser mesh and shorter range | 48 | 4.01 | 0.127 | 0.514 | 0.642 |

The runs' differences give an error bar on the mean at 300 K. Where the finer mesh gives more, what a mesh misses is taken to go as its spacing.

| Source | Arithmetic | Change (W/(m K)) |
| --- | --- | --- |
| Mesh, carried on to an endless one | (0.656 − 0.636)/(∛(90/48) − 1) | 0.086 |
| Range of the constants | 0.642 − 0.636 | 0.006 |

The root of the sum of their squares is 0.086 W/(m K).

A finite mesh misses the longest sound waves, and relaxation times treat collisions that keep the crystal momentum as if they resisted the flow. Both tend to make the value too low, and leaving out four-phonon scattering and defects makes it too high.

### The polymorph's values

At 300 K the mean is 0.66 ± 0.09 W/(m K). That bar is the mean's alone, and covers the mesh and the range of the third-order constants, but those constants weren't tested against DFT for S38. It doesn't cover the harmonic supercell's size, four-phonon scattering, the shift of frequencies with temperature or defects, which may matter more.

At 300 K S38 conducts 0.682, 0.654 and 0.640 W/(m K) along its conventional axes a, b and c. Half of its particle part comes from mean free paths under 1.2 nm, and grains of 30 nm would bring the mean down to 0.642 W/(m K).

In S38 46% of the rms force at 600 K isn't harmonic, so its values at that temperature and above are rough. For Cu in S38 40% of the rms force isn't harmonic at 100 K, so that element's motion is rough from there. No separate long-range electric term is added to the phonons, so the splitting of longitudinal from transverse optical modes is missing at Γ and rough near it. The values are for a perfect crystal, and assume that the phase survives at each temperature.

The terms between branches here have Lorentzian lines, which overstate the pairs of modes that lie far apart in frequency. A rough test took the modes as damped oscillators instead, with 16 wave vectors, a small supercell and the widths found before. At 300 K it lowers the mean conductivity of S38 by 10%, or 11% in the worst direction. So the values with Lorentzians are probably too high by about that much, which their bars don't cover.

## Inelastic neutron scattering of polymorph S38

The phonons here are calculated in the learned interatomic potential that was used for the structure search.

A neutron that creates a phonon loses that phonon's energy, so the scattering at each momentum transfer Q maps the spectrum. For one mode of angular frequency ω and eigenvector e, the strength is |Σ b·exp(−Q·U·Q/2)·(Q·e)/√m|²·(n + 1)·ħ/(2ω). Σ runs over the primitive cell's N atoms, b is the natural element's coherent scattering length in pymatgen's table, U the atom's mean square displacement, m its mass and n the mode's occupation. The dynamical matrix is taken at Q with the atoms' positions in its phases, so e already holds the phase factor through which the atoms interfere. S(Q, E) is the sum of the strengths in an energy bin, averaged over the directions of Q, and divided by N and by the bin's width. Modes under 0.1 THz are left out.

### Polymorph S38

The phonons are the learned potential's, from a supercell of 3476 atoms. In each of 40 shells of Q, 0.25 1/Å thick, 100 vectors were drawn at random. The table gives S(Q, E) in thousandths of fm² per meV and atom, averaged over ranges of Q in 1/Å. Empty rows are skipped. Below the optical modes the scattering comes from few of the vectors, and is the least sure. Warming fills the low modes, but its thermal factor also weakens every one-phonon line, so the warm spectrum can lie under the cold one at high energies.

| Energy (meV) | 20 K, Q 0 to 2 | 20 K, Q 2 to 4 | 20 K, Q 4 to 6 | 20 K, Q 6 to 8 | 20 K, Q 8 to 10 | 300 K, Q 2 to 10 |
| --- | --- | --- | --- | --- | --- | --- |
| 0.0 to 2.6 | 1.0 | 9.5 | 15.0 | 20.9 | 69.3 | 149.5 |
| 2.6 to 5.2 | 1.6 | 18.9 | 62.1 | 88.5 | 124.7 | 199.6 |
| 5.2 to 7.7 | 3.4 | 40.0 | 118.1 | 182.6 | 262.0 | 281.2 |
| 7.7 to 10.3 | 3.5 | 39.2 | 106.9 | 172.9 | 247.8 | 210.5 |
| 10.3 to 12.9 | 3.9 | 41.6 | 113.7 | 185.8 | 268.3 | 188.2 |
| 12.9 to 15.5 | 4.0 | 37.3 | 105.6 | 165.7 | 241.0 | 152.6 |
| 15.5 to 18.1 | 3.4 | 29.6 | 81.3 | 129.6 | 190.0 | 107.7 |
| 18.1 to 20.7 | 2.7 | 24.5 | 63.5 | 105.4 | 149.4 | 78.1 |
| 20.7 to 23.2 | 1.8 | 15.9 | 41.3 | 68.6 | 88.1 | 45.9 |
| 23.2 to 25.8 | 0.4 | 2.9 | 8.0 | 13.8 | 18.2 | 8.6 |
| 25.8 to 28.4 | 1.4 | 13.2 | 33.9 | 54.0 | 81.1 | 32.5 |
| 28.4 to 31.0 | 2.0 | 14.6 | 38.3 | 64.6 | 88.2 | 36.2 |
| 31.0 to 33.6 | 1.5 | 9.9 | 25.8 | 41.2 | 58.4 | 23.0 |
| 33.6 to 36.1 | 1.4 | 9.3 | 23.0 | 38.3 | 53.5 | 19.5 |
| 36.1 to 38.7 | 0.9 | 5.9 | 15.3 | 24.7 | 33.8 | 12.6 |
| 38.7 to 41.3 | 1.6 | 10.0 | 25.5 | 40.5 | 58.4 | 20.1 |
| 41.3 to 43.9 | 1.8 | 9.5 | 24.4 | 42.2 | 58.6 | 19.4 |
| 43.9 to 46.5 | 2.2 | 13.0 | 34.3 | 56.6 | 83.0 | 25.4 |
| 46.5 to 49.1 | 3.7 | 17.7 | 45.1 | 77.9 | 110.0 | 35.5 |
| 49.1 to 51.6 | 2.1 | 9.8 | 24.0 | 43.8 | 61.4 | 20.1 |
| 51.6 to 54.2 | 0.4 | 2.3 | 5.5 | 9.9 | 13.6 | 4.8 |
| 59.4 to 62.0 | 0.1 | 0.8 | 2.2 | 3.6 | 5.4 | 1.6 |
| 67.1 to 69.7 | 0.2 | 1.1 | 2.8 | 4.7 | 7.9 | 2.3 |
| 69.7 to 72.3 | 0.2 | 1.1 | 2.8 | 4.9 | 8.1 | 2.5 |
| 72.3 to 74.9 | 0.3 | 1.2 | 2.9 | 5.5 | 7.6 | 2.3 |
| 87.8 to 90.4 | 0.1 | 0.9 | 2.1 | 3.7 | 6.1 | 1.9 |
| 90.4 to 92.9 | 0.0 | 0.3 | 0.7 | 1.1 | 1.8 | 0.6 |
| 92.9 to 95.5 | 0.0 | 0.2 | 0.3 | 0.5 | 0.9 | 0.3 |
| 95.5 to 98.1 | 0.1 | 1.1 | 2.5 | 4.8 | 7.1 | 2.2 |
| 98.1 to 100.7 | 0.1 | 0.9 | 2.2 | 3.8 | 5.3 | 1.7 |
| 100.7 to 103.3 | 0.1 | 0.7 | 1.9 | 3.0 | 4.7 | 1.2 |
| 103.3 to 105.8 | 0.2 | 1.0 | 2.5 | 4.7 | 6.5 | 2.0 |
| 105.8 to 108.4 | 0.0 | 0.2 | 0.3 | 0.6 | 0.8 | 0.2 |
| 108.4 to 111.0 | 0.5 | 1.9 | 4.4 | 8.5 | 12.1 | 3.7 |
| 111.0 to 113.6 | 0.7 | 2.8 | 6.7 | 12.6 | 18.5 | 5.6 |
| 113.6 to 116.2 | 0.8 | 4.3 | 9.6 | 19.1 | 25.1 | 7.9 |
| 116.2 to 118.8 | 0.3 | 2.9 | 6.1 | 12.6 | 15.9 | 5.0 |
| 118.8 to 121.3 | 0.3 | 2.6 | 5.0 | 10.6 | 13.1 | 4.0 |
| 121.3 to 123.9 | 0.3 | 2.9 | 5.7 | 11.3 | 14.7 | 4.4 |
| 123.9 to 126.5 | 0.3 | 2.1 | 4.0 | 8.3 | 10.7 | 3.2 |
| 126.5 to 129.1 | 0.0 | 0.0 | 0.0 | 0.0 | 0.1 | 0.0 |

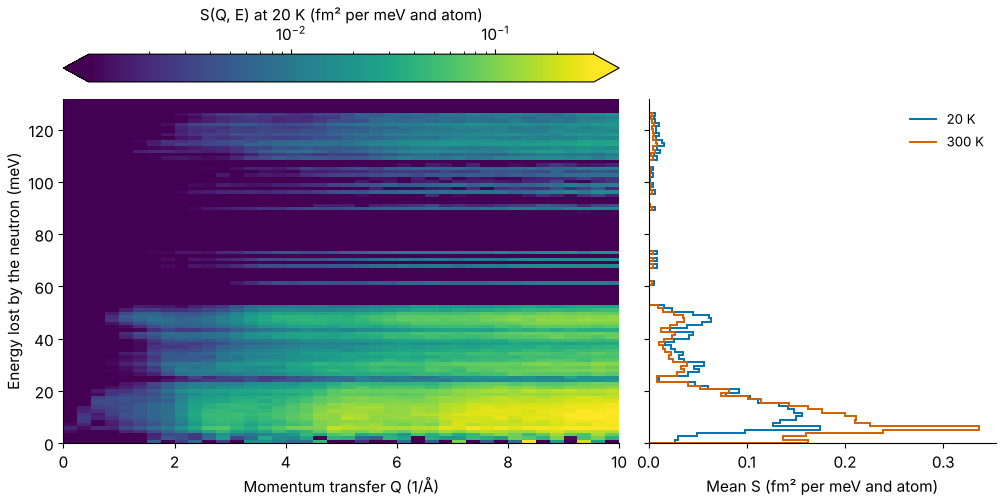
The coherent one-phonon scattering by a powder of S38 at 20 K (left, on a logarithmic scale), and its mean over Q from 2 to 10 1/Å at two temperatures (right). The speckle comes from sampling 100 vectors in each shell of Q.

These are the peaks of the mean spectrum at 20 K. A peak is a bin, 1.29 meV wide, that stands over three combined standard errors above the dip between it and any higher one. The search starts after the first bin that lies wholly above 0.1 THz, and at most the ten highest are listed.

| Energy (meV) | THz | S (fm² per meV and atom) | Standard error of S over ten batches of directions |
| --- | --- | --- | --- |
| 5.8 | 1.40 | 0.1746 | ±0.0021 |
| 11.0 | 2.65 | 0.1566 | ±0.0023 |
| 20.0 | 4.84 | 0.0923 | ±0.0014 |
| 27.8 | 6.71 | 0.0513 | ±0.0010 |
| 30.3 | 7.33 | 0.0564 | ±0.0008 |
| 34.2 | 8.27 | 0.0352 | ±0.0005 |
| 42.0 | 10.14 | 0.0456 | ±0.0006 |
| 47.1 | 11.39 | 0.0635 | ±0.0003 |
| 111.7 | 27.00 | 0.0118 | ±0.0003 |
| 114.2 | 27.62 | 0.0153 | ±0.0002 |

### Limits

As a test, six supercells were drawn from the harmonic phonons' own distribution of displacements, with zero-point motion. This is the rms force that the harmonic constants miss in them, as a share of the whole, at the first of 100, 300 and 600 K where it passes 40%. The test's supercell is smaller than the phonons', and has harmonic constants of its own. A large share need not shift an element's mean frequency much.

| T (K) | All atoms of S38 | Li | O | Na | Cr | Cu |
| --- | --- | --- | --- | --- | --- | --- |
| 100 | 18% | 36% | 19% | 30% | 17% | 40% |
| 600 | 46% | 72% | 50% | 83% | 33% | 78% |

The bars cover the sampling alone. Incoherent scattering, absorption, scattering by several phonons and the modes' widths are left out, as is which Q and E an instrument can reach. In S38 46% of the rms force at 600 K isn't harmonic, so its values at that temperature and above are rough. For Cu in S38 40% of the rms force isn't harmonic at 100 K, so that element's motion is rough from there. No separate long-range electric term is added to the phonons, so the splitting of longitudinal from transverse optical modes is missing at Γ and rough near it.

## Powder patterns and thermal motion of polymorph S38

DFT here is VASP in r²SCAN+rVV10.

The phonons here are calculated in the learned interatomic potential that was used for the structure search.

A powder pattern is how a laboratory would recognise the phase. The lines' places follow from the cell by Bragg's law, λ = 2d sin θ, and their strengths from the structure factor F = Σ f·exp(−2π² g·U·g)·exp(2πi g·r), summed over the atoms. Here g is the reciprocal vector of length 1/d, r an atom's place, U its tensor of mean square displacements, and f its scattering strength. For X-rays f starts at the atomic number and falls with sin θ/λ, and for neutrons it's a fixed length, which doesn't grow with the atomic number. Both come from standard tables for neutral, natural atoms. The wavelength is set to λ = 1.5406 Å (copper Kα₁) throughout.

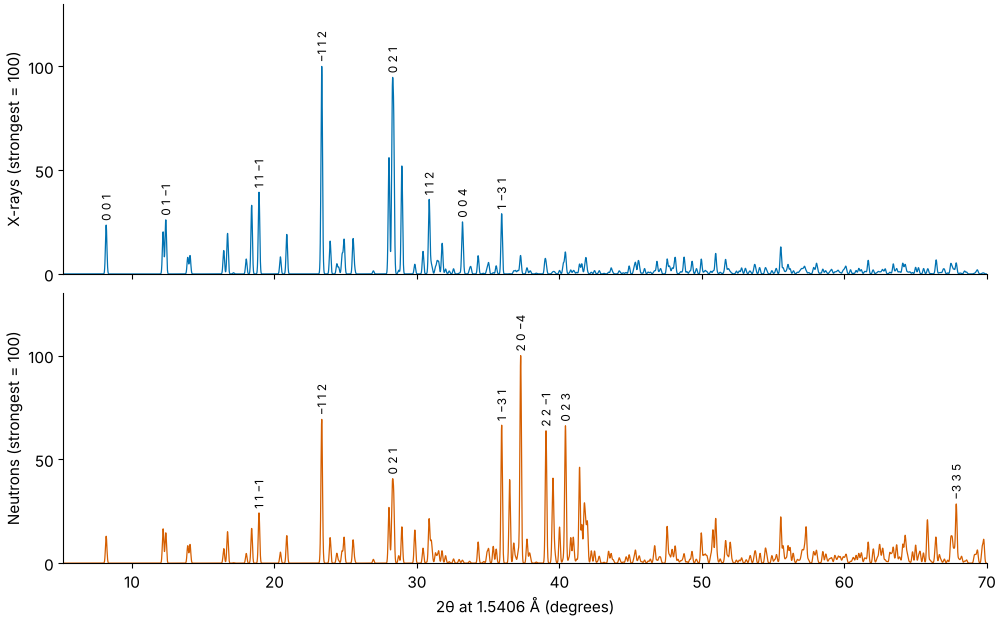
The calculated powder pattern of S38, for X-rays (top) and neutrons (bottom). Lines are given a full width of 0.12°, and some strong peaks are labelled, in the conventional cell of S38, by the reflection that adds the most at their top.

### Polymorph S38

DFT's static cell, in P1, has a = 6.648, b = 7.684 and c = 11.507 Å, with α = 105.7°, β = 103.3° and γ = 97.9°. The thermal strain comes from the learned potential's phonons in twelve strained cells. To first order it is the elastic compliance times Σ E·γ/V, where E is a mode's energy with its zero-point part, γ its Grüneisen tensor and V the volume. At 300 K that gives 0.46%, 0.44% and 1.32% along a, b and c. The cell then has a = 6.679, b = 7.718 and c = 11.658 Å, with α = 105.7°, β = 103.0° and γ = 98.0°, which is 2.3% larger in volume. The fractional coordinates are left as DFT's.

#### Thermal motion

An atom of mass m has U = Σ E·e·e*/(m·ω²), averaged over the mesh's wave vectors and summed over the branches, where E is a mode's energy with its zero-point part and e the atom's part of its eigenvector. These come from the learned potential's harmonic phonons, on a mesh of 10×8×6. A finite mesh misses a little of the longest waves' motion. At 300 K the distinct sites have the following, in Å², with B = 8π²U for the mean.

| Element and Wyckoff letter | x | y | z | Least U | Middle | Greatest | Mean U | B |
| --- | --- | --- | --- | --- | --- | --- | --- | --- |
| Li a | 0.4264 | 0.2478 | 0.8392 | 0.0165 | 0.0194 | 0.0277 | 0.0212 | 1.67 |
| Li a | 0.9058 | 0.5661 | 0.3357 | 0.0172 | 0.0209 | 0.0241 | 0.0208 | 1.64 |
| Li a | 0.0949 | 0.2551 | 0.1867 | 0.0178 | 0.0198 | 0.0227 | 0.0201 | 1.59 |
| Li a | 0.9175 | 0.7704 | 0.8150 | 0.0202 | 0.0208 | 0.0249 | 0.0220 | 1.73 |
| Li a | 0.5805 | 0.6881 | 0.1548 | 0.0178 | 0.0220 | 0.0422 | 0.0273 | 2.16 |
| Li a | 0.1135 | 0.4288 | 0.7059 | 0.0180 | 0.0218 | 0.0238 | 0.0212 | 1.67 |
| O a | 0.0328 | 0.7986 | 0.4706 | 0.0115 | 0.0205 | 0.0385 | 0.0235 | 1.85 |
| O a | 0.9545 | 0.6882 | 0.9703 | 0.0112 | 0.0245 | 0.0322 | 0.0226 | 1.79 |
| O a | 0.4608 | 0.7999 | 0.4870 | 0.0115 | 0.0205 | 0.0429 | 0.0250 | 1.97 |
| O a | 0.5504 | 0.7450 | 0.9896 | 0.0117 | 0.0250 | 0.0482 | 0.0283 | 2.24 |
| O a | 0.2146 | 0.7004 | 0.7995 | 0.0102 | 0.0203 | 0.0384 | 0.0230 | 1.82 |
| O a | 0.0940 | 0.1350 | 0.3231 | 0.0103 | 0.0160 | 0.0304 | 0.0189 | 1.49 |
| O a | 0.2859 | 0.7541 | 0.1654 | 0.0117 | 0.0210 | 0.0255 | 0.0194 | 1.53 |
| O a | 0.4392 | 0.4070 | 0.7214 | 0.0118 | 0.0165 | 0.0284 | 0.0189 | 1.49 |
| O a | 0.0274 | 0.1644 | 0.5555 | 0.0108 | 0.0178 | 0.0206 | 0.0164 | 1.29 |
| O a | 0.4424 | 0.0496 | 0.9418 | 0.0119 | 0.0160 | 0.0229 | 0.0169 | 1.34 |
| O a | 0.6026 | 0.8081 | 0.7807 | 0.0097 | 0.0144 | 0.0204 | 0.0148 | 1.17 |
| O a | 0.1903 | 0.5103 | 0.3134 | 0.0101 | 0.0158 | 0.0161 | 0.0140 | 1.10 |
| O a | 0.8942 | 0.6851 | 0.1880 | 0.0107 | 0.0163 | 0.0232 | 0.0167 | 1.32 |
| O a | 0.3044 | 0.0045 | 0.6863 | 0.0099 | 0.0156 | 0.0180 | 0.0145 | 1.14 |
| O a | 0.5847 | 0.1643 | 0.5688 | 0.0120 | 0.0168 | 0.0287 | 0.0192 | 1.51 |
| O a | 0.5010 | 0.4053 | 0.0533 | 0.0146 | 0.0250 | 0.0408 | 0.0268 | 2.11 |
| O a | 0.8590 | 0.3600 | 0.4145 | 0.0119 | 0.0197 | 0.0409 | 0.0242 | 1.91 |
| O a | 0.0097 | 0.0460 | 0.9369 | 0.0113 | 0.0174 | 0.0245 | 0.0177 | 1.40 |
| O a | 0.7267 | 0.2031 | 0.8272 | 0.0097 | 0.0171 | 0.0252 | 0.0173 | 1.37 |
| O a | 0.5961 | 0.5829 | 0.3161 | 0.0105 | 0.0206 | 0.0265 | 0.0192 | 1.52 |
| O a | 0.7686 | 0.2270 | 0.1556 | 0.0111 | 0.0190 | 0.0644 | 0.0315 | 2.49 |
| O a | 0.8856 | 0.9109 | 0.6667 | 0.0104 | 0.0190 | 0.0236 | 0.0176 | 1.39 |
| O a | 0.4749 | 0.4507 | 0.4979 | 0.0096 | 0.0320 | 0.0755 | 0.0390 | 3.08 |
| O a | 0.0381 | 0.4002 | 0.0527 | 0.0107 | 0.0136 | 0.0220 | 0.0155 | 1.22 |
| O a | 0.1306 | 0.2898 | 0.8273 | 0.0095 | 0.0162 | 0.0201 | 0.0153 | 1.20 |
| O a | 0.7135 | 0.9946 | 0.3290 | 0.0140 | 0.0221 | 0.0343 | 0.0235 | 1.85 |
| O a | 0.3773 | 0.1824 | 0.1779 | 0.0105 | 0.0217 | 0.0259 | 0.0193 | 1.53 |
| O a | 0.8255 | 0.4972 | 0.6946 | 0.0102 | 0.0173 | 0.0267 | 0.0181 | 1.43 |
| Na a | 0.3868 | 0.0142 | 0.3464 | 0.0135 | 0.0261 | 0.0539 | 0.0312 | 2.46 |
| Cr a | 0.0627 | 0.9624 | 0.5963 | 0.0084 | 0.0099 | 0.0127 | 0.0103 | 0.82 |
| Cr a | 0.0445 | 0.6417 | 0.0961 | 0.0096 | 0.0113 | 0.0122 | 0.0110 | 0.87 |
| Cr a | 0.4328 | 0.5885 | 0.4006 | 0.0091 | 0.0101 | 0.0122 | 0.0105 | 0.83 |
| Cr a | 0.4522 | 0.8165 | 0.8762 | 0.0084 | 0.0112 | 0.0169 | 0.0121 | 0.96 |
| Cr a | 0.5857 | 0.3825 | 0.6257 | 0.0087 | 0.0092 | 0.0132 | 0.0104 | 0.82 |
| Cr a | 0.5255 | 0.2197 | 0.0900 | 0.0095 | 0.0105 | 0.0182 | 0.0127 | 1.01 |
| Cr a | 0.9169 | 0.1609 | 0.3983 | 0.0090 | 0.0096 | 0.0206 | 0.0131 | 1.03 |
| Cr a | 0.9731 | 0.2311 | 0.9058 | 0.0086 | 0.0091 | 0.0108 | 0.0095 | 0.75 |
| Cu a | 0.5970 | 0.9701 | 0.6638 | 0.0114 | 0.0159 | 0.0189 | 0.0154 | 1.21 |

| T (K) | Mean U of Li | Mean U of O | Mean U of Na | Mean U of Cr | Mean U of Cu |
| --- | --- | --- | --- | --- | --- |
| 0 | 0.0091 | 0.0049 | 0.0063 | 0.0019 | 0.0027 |
| 100 | 0.0113 | 0.0084 | 0.0118 | 0.0042 | 0.0057 |
| 200 | 0.0162 | 0.0143 | 0.0213 | 0.0077 | 0.0104 |
| 300 | 0.0221 | 0.0206 | 0.0312 | 0.0112 | 0.0154 |
| 400 | 0.0284 | 0.0270 | 0.0412 | 0.0148 | 0.0204 |
| 600 | 0.0414 | 0.0401 | 0.0615 | 0.0221 | 0.0305 |
| 900 | 0.0613 | 0.0598 | 0.0920 | 0.0330 | 0.0456 |

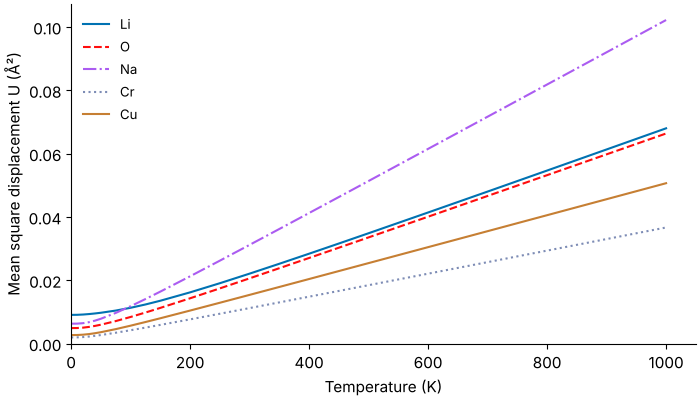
The harmonic mean square displacement along one direction in S38, averaged over directions and over each element's atoms. What remains at 0 K is zero-point motion.

#### The strongest X-ray line, worked through

For 0 2 1, d = 3.1541 Å, so 2θ = 28.27° and sin θ/λ = 0.1585 per Å. Each element's sum is over its atoms in the calculated cell of 44, and holds their phases and thermal factors.

| Element | f (electrons) | Sum, real part | Imaginary part |
| --- | --- | --- | --- |
| Li | 1.87 | −4.112 | 0.308 |
| O | 6.33 | −4.521 | 0.997 |
| Na | 8.90 | −0.663 | 0.665 |
| Cr | 19.71 | −6.055 | 0.248 |
| Cu | 25.05 | −0.766 | −0.586 |

Adding f times each sum gives |F| = 180.8 electrons. The line's strength is |F|² times the number of equivalent reflections, 2, times the Lorentz and polarisation factor (1 + cos²2θ)/(sin²θ·cos θ) = 30.7. Neutrons have the same form without the factor 1 + cos²2θ.

#### Lines

From 2θ = 3.1° to 70°, 366 distinct reflections reach 1% of the strongest for X-rays or for neutrons. These are the 150 strongest. Reflections that overlap are listed apart.

| h k l | d (Å) | 2θ (°) | Equivalents | X-ray F (electrons) | X-ray strength (strongest = 100) | Neutron F (fm) | Neutron strength (strongest = 100) |
| --- | --- | --- | --- | --- | --- | --- | --- |
| 0 0 1 | 10.7883 | 8.19 | 2 | 30.2 | 35.3 | 10.1 | 18.8 |
| 0 1 0 | 7.2584 | 12.18 | 2 | 41.8 | 30.4 | 16.9 | 23.9 |
| 0 1 −1 | 7.1481 | 12.37 | 2 | 48.2 | 39.1 | 16.2 | 21.2 |
| 1 0 0 | 6.3593 | 13.91 | 2 | 29.9 | 11.9 | 13.7 | 12.1 |
| 1 0 −1 | 6.2869 | 14.08 | 2 | 32.0 | 13.3 | 14.4 | 13.0 |
| 1 −1 0 | 5.3853 | 16.45 | 2 | 38.1 | 13.7 | 13.9 | 9.0 |
| 0 1 1 | 5.3018 | 16.71 | 2 | 56.6 | 29.3 | 22.1 | 21.9 |
| 1 0 1 | 4.9184 | 18.02 | 2 | 37.1 | 10.8 | 13.2 | 6.7 |
| −1 1 1 | 4.8193 | 18.39 | 2 | 42.3 | 13.5 | 11.0 | 4.5 |
| 1 −1 1 | 4.8174 | 18.40 | 2 | 65.2 | 31.9 | 21.2 | 16.6 |
| 1 1 −1 | 4.6877 | 18.92 | 2 | 91.3 | 59.0 | 31.6 | 35.1 |
| 1 1 0 | 4.3464 | 20.42 | 2 | 45.1 | 12.3 | 16.0 | 7.7 |
| 1 1 −2 | 4.2539 | 20.87 | 2 | 70.2 | 28.5 | 25.7 | 19.2 |
| 0 2 −1 | 3.8204 | 23.26 | 2 | 42.4 | 8.3 | 17.9 | 7.5 |
| −1 1 2 | 3.8120 | 23.32 | 2 | 135.3 | 84.1 | 50.0 | 58.4 |
| 1 −1 2 | 3.8102 | 23.33 | 2 | 116.2 | 61.9 | 40.4 | 38.1 |
| 0 1 −3 | 3.7189 | 23.91 | 2 | 73.8 | 23.7 | 28.3 | 17.8 |
| 1 0 2 | 3.6483 | 24.38 | 2 | 41.5 | 7.2 | 17.9 | 6.9 |
| 0 2 0 | 3.6292 | 24.51 | 2 | 33.8 | 4.7 | 9.1 | 1.7 |
| 0 0 3 | 3.5961 | 24.74 | 2 | 42.3 | 7.3 | 18.3 | 7.0 |
| 1 1 1 | 3.5910 | 24.77 | 2 | 43.0 | 7.5 | 8.5 | 1.5 |
| 0 2 −2 | 3.5740 | 24.89 | 2 | 76.3 | 23.3 | 28.8 | 17.1 |
| 1 −2 0 | 3.4879 | 25.52 | 2 | 44.4 | 7.5 | 16.7 | 5.5 |
| 1 1 −3 | 3.4879 | 25.52 | 2 | 67.6 | 17.3 | 23.0 | 10.4 |
| −1 2 1 | 3.1818 | 28.02 | 2 | 52.3 | 8.5 | 20.8 | 7.1 |
| 2 0 0 | 3.1797 | 28.04 | 2 | 156.2 | 76.0 | 44.2 | 32.1 |
| 0 2 1 | 3.1541 | 28.27 | 2 | 180.8 | 100.0 | 48.9 | 38.7 |
| 1 −2 2 | 3.1529 | 28.28 | 2 | 76.5 | 17.9 | 23.8 | 9.1 |
| 2 0 −2 | 3.1434 | 28.37 | 2 | 180.6 | 99.1 | 51.3 | 42.2 |
| 1 2 −1 | 3.1057 | 28.72 | 2 | 30.1 | 2.7 | 18.2 | 5.2 |
| 0 2 −3 | 3.0825 | 28.94 | 2 | 163.5 | 77.8 | 39.7 | 24.4 |
| −1 1 3 | 2.9913 | 29.85 | 2 | 37.0 | 3.7 | 26.5 | 10.3 |
| 1 −1 3 | 2.9899 | 29.86 | 2 | 35.2 | 3.4 | 29.9 | 13.0 |
| 2 −1 1 | 2.9353 | 30.43 | 2 | 78.9 | 16.3 | 27.2 | 10.4 |
| 1 2 0 | 2.8976 | 30.83 | 2 | 63.2 | 10.1 | 28.0 | 10.8 |
| 1 1 2 | 2.8947 | 30.87 | 2 | 133.3 | 45.1 | 39.4 | 21.3 |
| 0 1 3 | 2.8830 | 30.99 | 2 | 49.7 | 6.2 | 31.5 | 13.5 |
| 2 1 −1 | 2.8760 | 31.07 | 2 | 32.0 | 2.6 | 20.1 | 5.5 |
| 2 1 −2 | 2.8556 | 31.30 | 2 | 43.8 | 4.7 | 22.8 | 6.9 |
| 2 0 1 | 2.8451 | 31.42 | 2 | 59.2 | 8.6 | 18.0 | 4.3 |
| 1 2 −3 | 2.8356 | 31.53 | 2 | 52.5 | 6.7 | 22.5 | 6.7 |
| 1 0 3 | 2.8159 | 31.75 | 2 | 47.9 | 5.5 | 21.2 | 5.9 |
| 1 1 −4 | 2.8135 | 31.78 | 2 | 85.2 | 17.3 | 15.4 | 3.1 |
| 2 0 −3 | 2.7937 | 32.01 | 2 | 39.1 | 3.6 | 20.1 | 5.2 |
| 0 0 4 | 2.6971 | 33.19 | 2 | 124.3 | 33.5 | 12.9 | 2.0 |
| 2 −2 0 | 2.6926 | 33.25 | 2 | 57.4 | 7.1 | 3.8 | 0.2 |
| 0 2 2 | 2.6509 | 33.79 | 2 | 47.4 | 4.7 | 1.9 | 0.0 |
| −2 2 1 | 2.6128 | 34.29 | 2 | 57.9 | 6.8 | 21.8 | 5.3 |
| 2 −2 1 | 2.6122 | 34.30 | 2 | 56.7 | 6.5 | 29.0 | 9.5 |
| 1 2 1 | 2.5673 | 34.92 | 2 | 45.1 | 3.9 | 25.3 | 7.0 |
| −2 1 3 | 2.5594 | 35.03 | 2 | 64.0 | 7.9 | 29.7 | 9.6 |
| 0 3 −1 | 2.5366 | 35.36 | 2 | 22.0 | 0.9 | 33.2 | 11.7 |
| 0 3 −2 | 2.5223 | 35.56 | 2 | 56.1 | 5.9 | 30.5 | 9.8 |
| 1 −3 1 | 2.4962 | 35.95 | 2 | 132.0 | 31.8 | 96.0 | 95.1 |
| 1 2 −4 | 2.4962 | 35.95 | 2 | 80.4 | 11.8 | 11.3 | 1.3 |
| 2 0 2 | 2.4592 | 36.51 | 2 | 8.7 | 0.1 | 76.3 | 58.3 |
| 1 −3 0 | 2.4406 | 36.80 | 2 | 35.4 | 2.2 | 37.4 | 13.8 |
| 0 3 0 | 2.4195 | 37.13 | 2 | 23.4 | 0.9 | 25.5 | 6.3 |
| −1 1 4 | 2.4120 | 37.25 | 2 | 61.3 | 6.3 | 18.7 | 3.4 |
| 1 −1 4 | 2.4111 | 37.26 | 2 | 19.4 | 0.6 | 60.4 | 35.3 |
| 2 0 −4 | 2.4096 | 37.29 | 2 | 25.2 | 1.1 | 101.8 | 100.0 |
| 2 −2 2 | 2.4087 | 37.30 | 2 | 46.0 | 3.5 | 31.1 | 9.3 |
| 0 3 −3 | 2.3827 | 37.72 | 2 | 52.1 | 4.4 | 42.1 | 16.7 |
| 2 1 −4 | 2.3725 | 37.89 | 2 | 23.0 | 0.9 | 25.1 | 5.9 |
| 1 −2 4 | 2.3080 | 38.99 | 2 | 59.9 | 5.5 | 8.3 | 0.6 |
| 2 2 −1 | 2.3045 | 39.05 | 2 | 21.7 | 0.7 | 82.3 | 60.0 |
| 0 1 4 | 2.3035 | 39.07 | 2 | 59.1 | 5.3 | 61.3 | 33.3 |
| −1 3 1 | 2.2795 | 39.50 | 2 | 22.2 | 0.7 | 39.5 | 13.6 |
| 2 2 −3 | 2.2766 | 39.55 | 2 | 22.1 | 0.7 | 75.1 | 48.9 |
| 1 −3 3 | 2.2516 | 40.01 | 2 | 41.9 | 2.5 | 54.4 | 25.2 |
| 1 3 −1 | 2.2371 | 40.28 | 2 | 68.4 | 6.6 | 13.0 | 1.4 |
| 2 −1 3 | 2.2312 | 40.39 | 2 | 74.1 | 7.7 | 56.6 | 26.8 |
| 0 2 3 | 2.2290 | 40.43 | 2 | 74.2 | 7.7 | 93.2 | 72.4 |
| −2 1 4 | 2.2099 | 40.80 | 2 | 42.4 | 2.5 | 45.0 | 16.6 |
| −3 1 1 | 2.2012 | 40.97 | 2 | 36.1 | 1.8 | 45.1 | 16.6 |
| 0 2 −5 | 2.1785 | 41.41 | 2 | 72.6 | 7.0 | 91.3 | 66.6 |
| 0 3 −4 | 2.1704 | 41.58 | 2 | 71.5 | 6.7 | 56.8 | 25.6 |
| 3 −1 0 | 2.1625 | 41.74 | 2 | 18.2 | 0.4 | 62.5 | 30.7 |
| 2 −3 0 | 2.1598 | 41.79 | 2 | 57.2 | 4.3 | 39.1 | 12.0 |
| 2 −3 1 | 2.1567 | 41.85 | 2 | 23.1 | 0.7 | 43.9 | 15.1 |
| −2 2 3 | 2.1559 | 41.87 | 2 | 74.6 | 7.2 | 12.8 | 1.3 |
| −3 1 2 | 2.1511 | 41.97 | 2 | 30.0 | 1.2 | 58.6 | 26.8 |
| 2 1 2 | 2.1379 | 42.24 | 2 | 31.2 | 1.2 | 33.4 | 8.6 |
| 2 2 −4 | 2.1269 | 42.47 | 2 | 44.0 | 2.4 | 33.2 | 8.4 |
| 2 0 3 | 2.1112 | 42.80 | 2 | 43.7 | 2.4 | 25.1 | 4.8 |
| 3 1 −1 | 2.0173 | 44.90 | 2 | 72.0 | 5.8 | 29.0 | 5.9 |
| 3 1 −3 | 1.9986 | 45.34 | 2 | 84.4 | 7.7 | 35.7 | 8.7 |
| 2 2 1 | 1.9906 | 45.53 | 2 | 85.7 | 7.9 | 15.3 | 1.6 |
| 0 3 2 | 1.9873 | 45.61 | 2 | 65.5 | 4.6 | 25.9 | 4.5 |
| −2 3 2 | 1.9437 | 46.69 | 2 | 44.0 | 2.0 | 41.3 | 11.0 |
| 2 2 −5 | 1.9377 | 46.85 | 2 | 93.5 | 8.8 | 16.6 | 1.8 |
| 0 4 −2 | 1.9102 | 47.56 | 2 | 101.6 | 10.1 | 57.7 | 20.9 |
| 1 3 −5 | 1.8969 | 47.92 | 2 | 25.7 | 0.6 | 31.7 | 6.2 |
| 0 1 −6 | 1.8889 | 48.13 | 2 | 49.8 | 2.4 | 37.5 | 8.6 |
| 3 −1 2 | 1.8887 | 48.14 | 2 | 80.1 | 6.1 | 10.8 | 0.7 |
| −3 1 4 | 1.8663 | 48.75 | 2 | 114.3 | 12.0 | 32.6 | 6.4 |
| −1 3 3 | 1.8469 | 49.30 | 2 | 80.9 | 5.9 | 34.6 | 7.1 |
| 2 0 4 | 1.8241 | 49.96 | 2 | 110.1 | 10.6 | 59.9 | 20.8 |
| 2 3 −4 | 1.8185 | 50.12 | 2 | 23.2 | 0.5 | 28.9 | 4.8 |
| 0 4 0 | 1.8146 | 50.24 | 2 | 51.6 | 2.3 | 31.4 | 5.7 |
| 3 0 2 | 1.8106 | 50.36 | 2 | 42.3 | 1.5 | 29.3 | 4.9 |
| 3 2 −2 | 1.8016 | 50.63 | 2 | 47.4 | 1.9 | 30.5 | 5.3 |
| 0 0 6 | 1.7980 | 50.73 | 2 | 10.2 | 0.1 | 34.7 | 6.8 |
| 3 1 1 | 1.7965 | 50.78 | 2 | 32.2 | 0.9 | 52.6 | 15.5 |
| 2 0 −6 | 1.7903 | 50.97 | 2 | 132.5 | 14.6 | 73.8 | 30.4 |
| 2 −3 4 | 1.7678 | 51.66 | 2 | 93.3 | 7.0 | 44.5 | 10.8 |
| 3 1 −5 | 1.7576 | 51.99 | 2 | 39.9 | 1.3 | 49.7 | 13.4 |
| −4 1 1 | 1.6615 | 55.24 | 2 | 50.2 | 1.7 | 33.8 | 5.6 |
| 4 0 −2 | 1.6533 | 55.54 | 2 | 164.8 | 18.6 | 78.1 | 29.6 |
| 3 1 2 | 1.6491 | 55.69 | 2 | 73.6 | 3.7 | 44.2 | 9.5 |
| 3 0 3 | 1.6395 | 56.05 | 2 | 65.7 | 2.9 | 39.3 | 7.4 |
| 2 3 1 | 1.6357 | 56.19 | 2 | 47.6 | 1.5 | 43.0 | 8.8 |
| 0 1 6 | 1.6302 | 56.40 | 2 | 29.0 | 0.6 | 32.2 | 4.9 |
| 0 2 −7 | 1.6118 | 57.10 | 2 | 61.4 | 2.4 | 36.3 | 6.1 |
| 3 1 −6 | 1.6092 | 57.20 | 2 | 60.1 | 2.3 | 34.5 | 5.5 |
| −3 3 3 | 1.6064 | 57.31 | 2 | 43.7 | 1.2 | 55.6 | 14.3 |
| 3 −3 3 | 1.6058 | 57.33 | 2 | 33.9 | 0.7 | 48.2 | 10.8 |
| 1 3 3 | 1.5878 | 58.04 | 2 | 106.9 | 7.1 | 42.6 | 8.2 |
| 4 0 −4 | 1.5717 | 58.69 | 2 | 47.6 | 1.4 | 33.0 | 4.9 |
| 3 −2 4 | 1.5565 | 59.33 | 2 | 47.3 | 1.3 | 33.7 | 5.0 |
| 0 5 −3 | 1.5218 | 60.82 | 2 | 58.4 | 1.9 | 33.8 | 4.8 |
| 3 1 3 | 1.5029 | 61.67 | 2 | 109.0 | 6.4 | 49.5 | 10.1 |
| 0 5 −1 | 1.5023 | 61.70 | 2 | 84.4 | 3.9 | 35.2 | 5.1 |
| 1 −5 0 | 1.4856 | 62.47 | 2 | 39.7 | 0.8 | 51.5 | 10.8 |
| 1 −5 4 | 1.4702 | 63.19 | 2 | 11.6 | 0.1 | 37.7 | 5.7 |
| 3 1 −7 | 1.4652 | 63.44 | 2 | 89.7 | 4.1 | 37.2 | 5.5 |
| 3 −4 3 | 1.4602 | 63.68 | 2 | 63.0 | 2.0 | 36.0 | 5.1 |
| −2 3 5 | 1.4602 | 63.68 | 2 | 54.6 | 1.5 | 40.2 | 6.4 |
| 0 5 0 | 1.4517 | 64.10 | 2 | 90.7 | 4.1 | 48.6 | 9.3 |
| 2 4 0 | 1.4488 | 64.24 | 2 | 13.3 | 0.1 | 42.4 | 7.0 |
| 2 2 4 | 1.4473 | 64.31 | 2 | 55.5 | 1.5 | 37.8 | 5.6 |
| 1 5 −3 | 1.4454 | 64.41 | 2 | 44.1 | 1.0 | 39.8 | 6.2 |
| 1 5 −2 | 1.4378 | 64.79 | 2 | 36.9 | 0.7 | 43.7 | 7.4 |
| 2 −5 3 | 1.4336 | 65.00 | 2 | 99.6 | 4.8 | 57.3 | 12.6 |
| 1 5 −4 | 1.4275 | 65.32 | 2 | 16.0 | 0.1 | 41.9 | 6.7 |
| 2 1 −8 | 1.4229 | 65.55 | 2 | 47.0 | 1.0 | 37.6 | 5.4 |
| 2 4 −6 | 1.4178 | 65.82 | 2 | 24.1 | 0.3 | 68.7 | 17.8 |
| 0 2 −8 | 1.4174 | 65.84 | 2 | 26.6 | 0.3 | 38.6 | 5.6 |
| 3 −2 5 | 1.4168 | 65.87 | 2 | 79.2 | 2.9 | 44.9 | 7.6 |
| 2 2 −8 | 1.4068 | 66.40 | 2 | 50.5 | 1.2 | 42.2 | 6.6 |
| 4 2 −1 | 1.4060 | 66.44 | 2 | 111.0 | 5.7 | 40.6 | 6.1 |
| 4 2 −5 | 1.3870 | 67.47 | 2 | 123.8 | 6.8 | 64.4 | 15.1 |
| 3 −4 4 | 1.3852 | 67.57 | 2 | 97.4 | 4.2 | 64.6 | 15.2 |
| 0 5 1 | 1.3826 | 67.72 | 2 | 63.7 | 1.8 | 40.8 | 6.0 |
| −3 3 5 | 1.3803 | 67.84 | 2 | 119.7 | 6.3 | 90.9 | 29.9 |
| 3 −3 5 | 1.3796 | 67.88 | 2 | 65.1 | 1.9 | 61.1 | 13.5 |
| −2 4 4 | 1.3734 | 68.23 | 2 | 26.2 | 0.3 | 35.8 | 4.6 |
| 1 5 0 | 1.3541 | 69.34 | 2 | 60.8 | 1.6 | 47.8 | 8.0 |
| 0 0 8 | 1.3485 | 69.67 | 2 | 15.0 | 0.1 | 54.2 | 10.3 |
| −1 5 2 | 1.3466 | 69.78 | 2 | 18.4 | 0.1 | 58.2 | 11.8 |

### Limits

As a test, six supercells were drawn from the harmonic phonons' own distribution of displacements, with zero-point motion. This is the rms force that the harmonic constants miss in them, as a share of the whole, at the first of 100, 300 and 600 K where it passes 40%. The test's supercell is smaller than the phonons', and has harmonic constants of its own. A large share need not shift an element's mean frequency much.

| T (K) | All atoms of S38 | Li | O | Na | Cr | Cu |
| --- | --- | --- | --- | --- | --- | --- |
| 100 | 18% | 36% | 19% | 30% | 17% | 40% |
| 600 | 46% | 72% | 50% | 83% | 33% | 78% |

Texture, absorption, anomalous scattering and diffuse scattering are left out. In S38 46% of the rms force at 600 K isn't harmonic, so its values at that temperature and above are rough. For Cu in S38 40% of the rms force isn't harmonic at 100 K, so that element's motion is rough from there. No separate long-range electric term is added to the phonons, so the splitting of longitudinal from transverse optical modes is missing at Γ and rough near it.

## Local structure and the atoms' vibrations of polymorph S38

The phonons here are calculated in the learned interatomic potential that was used for the structure search.

Total scattering and X-ray absorption fine structure see distances between atoms, blurred by vibration. Neighbours tend to move together, so the blur is less than their separate motions would give. For two atoms joined by the unit vector d, the mean square relative displacement is σ² = d·U₁·d + d·U₂·d − 2⟨(d·u₁)(d·u₂)⟩, where U is an atom's own mean square displacement and the last term is summed over all the phonons with their phases.

### Polymorph S38

The phonons are the learned potential's, from a supercell of 3476 atoms and a mesh of 10×8×6 wave vectors. Distances are those of its static structure, with no thermal expansion.

#### Near contacts

Each row is a set of contacts that symmetry makes equal, in the first shell of its two elements. Two elements are listed if their shortest distance is within 1.25 times the larger of their nearest-neighbour distances. A shell ends at the widest gap in their distances that begins within 1.35 times the shortest. σ² is in Å². The last column is the share of the two atoms' separate motion at 300 K that their moving together removes.

| Pair | Length (Å) | In the primitive cell | σ² at 20 K | σ² at 100 K | σ² at 200 K | σ² at 300 K | σ² at 450 K | σ² at 600 K | Correlation |
| --- | --- | --- | --- | --- | --- | --- | --- | --- | --- |
| Li–O | 1.946 | 1 | 0.0082 | 0.0084 | 0.0097 | 0.0119 | 0.0158 | 0.0200 | 69% |
| Li–O | 1.979 | 1 | 0.0088 | 0.0090 | 0.0104 | 0.0128 | 0.0171 | 0.0217 | 62% |
| Li–O | 2.021 | 1 | 0.0093 | 0.0097 | 0.0115 | 0.0144 | 0.0195 | 0.0249 | 52% |
| Li–O | 2.021 | 1 | 0.0101 | 0.0105 | 0.0127 | 0.0162 | 0.0221 | 0.0284 | 57% |
| Li–O | 2.025 | 1 | 0.0103 | 0.0109 | 0.0137 | 0.0176 | 0.0244 | 0.0315 | 52% |
| Li–O | 2.030 | 1 | 0.0115 | 0.0126 | 0.0167 | 0.0220 | 0.0309 | 0.0402 | 62% |
| Li–O | 2.037 | 1 | 0.0098 | 0.0103 | 0.0125 | 0.0158 | 0.0216 | 0.0277 | 52% |
| Li–O | 2.043 | 1 | 0.0114 | 0.0119 | 0.0151 | 0.0195 | 0.0271 | 0.0352 | 55% |
| Li–O | 2.050 | 1 | 0.0109 | 0.0115 | 0.0144 | 0.0186 | 0.0258 | 0.0334 | 47% |
| Li–O | 2.053 | 1 | 0.0107 | 0.0115 | 0.0148 | 0.0192 | 0.0267 | 0.0345 | 53% |
| Li–O | 2.053 | 1 | 0.0101 | 0.0107 | 0.0133 | 0.0170 | 0.0234 | 0.0301 | 44% |
| Li–O | 2.054 | 1 | 0.0108 | 0.0117 | 0.0149 | 0.0193 | 0.0269 | 0.0348 | 51% |
| Li–O | 2.056 | 1 | 0.0102 | 0.0109 | 0.0137 | 0.0176 | 0.0242 | 0.0313 | 41% |
| Li–O | 2.059 | 1 | 0.0111 | 0.0118 | 0.0152 | 0.0200 | 0.0279 | 0.0362 | 44% |
| Li–O | 2.062 | 1 | 0.0106 | 0.0113 | 0.0141 | 0.0182 | 0.0252 | 0.0325 | 45% |
| Li–O | 2.064 | 1 | 0.0108 | 0.0115 | 0.0146 | 0.0190 | 0.0263 | 0.0340 | 48% |
| Li–O | 2.067 | 1 | 0.0110 | 0.0120 | 0.0155 | 0.0203 | 0.0283 | 0.0367 | 44% |
| Li–O | 2.071 | 1 | 0.0103 | 0.0111 | 0.0140 | 0.0180 | 0.0249 | 0.0322 | 43% |
| Li–O | 2.081 | 1 | 0.0110 | 0.0118 | 0.0150 | 0.0194 | 0.0270 | 0.0350 | 46% |
| Li–O | 2.082 | 1 | 0.0112 | 0.0118 | 0.0150 | 0.0195 | 0.0271 | 0.0350 | 40% |
| Li–O | 2.103 | 1 | 0.0103 | 0.0116 | 0.0152 | 0.0199 | 0.0277 | 0.0360 | 31% |
| Li–O | 2.112 | 1 | 0.0121 | 0.0140 | 0.0191 | 0.0257 | 0.0363 | 0.0474 | 34% |
| Li–O | 2.115 | 1 | 0.0114 | 0.0130 | 0.0175 | 0.0234 | 0.0329 | 0.0428 | 33% |
| Li–O | 2.118 | 1 | 0.0113 | 0.0128 | 0.0174 | 0.0233 | 0.0328 | 0.0427 | 30% |
| Li–O | 2.119 | 1 | 0.0117 | 0.0134 | 0.0182 | 0.0242 | 0.0342 | 0.0445 | 41% |
| Li–O | 2.125 | 1 | 0.0116 | 0.0128 | 0.0170 | 0.0225 | 0.0316 | 0.0411 | 38% |
| Li–O | 2.133 | 1 | 0.0126 | 0.0142 | 0.0194 | 0.0260 | 0.0368 | 0.0480 | 32% |
| Li–O | 2.174 | 1 | 0.0133 | 0.0153 | 0.0213 | 0.0289 | 0.0412 | 0.0539 | 18% |
| Li–O | 2.190 | 1 | 0.0138 | 0.0166 | 0.0241 | 0.0331 | 0.0475 | 0.0623 | 13% |
| Li–O | 2.233 | 1 | 0.0150 | 0.0200 | 0.0306 | 0.0428 | 0.0620 | 0.0816 | 6% |
| Li–O | 2.266 | 1 | 0.0148 | 0.0183 | 0.0272 | 0.0377 | 0.0543 | 0.0714 | 9% |
| Na–O | 2.257 | 1 | 0.0054 | 0.0059 | 0.0076 | 0.0100 | 0.0139 | 0.0181 | 71% |
| Na–O | 2.264 | 1 | 0.0053 | 0.0058 | 0.0076 | 0.0100 | 0.0139 | 0.0180 | 63% |
| Na–O | 2.399 | 1 | 0.0079 | 0.0094 | 0.0141 | 0.0195 | 0.0282 | 0.0370 | 58% |
| Na–O | 2.540 | 1 | 0.0100 | 0.0143 | 0.0236 | 0.0338 | 0.0496 | 0.0656 | 27% |
| Na–O | 2.593 | 1 | 0.0125 | 0.0216 | 0.0384 | 0.0560 | 0.0829 | 0.1100 | 15% |
| Na–O | 2.596 | 1 | 0.0135 | 0.0239 | 0.0425 | 0.0621 | 0.0921 | 0.1222 | 29% |
| Cr–O | 1.600 | 1 | 0.0014 | 0.0014 | 0.0014 | 0.0014 | 0.0015 | 0.0017 | 94% |
| Cr–O | 1.601 | 1 | 0.0014 | 0.0014 | 0.0014 | 0.0014 | 0.0016 | 0.0017 | 94% |
| Cr–O | 1.602 | 1 | 0.0014 | 0.0014 | 0.0014 | 0.0015 | 0.0016 | 0.0018 | 93% |
| Cr–O | 1.605 | 1 | 0.0014 | 0.0014 | 0.0014 | 0.0015 | 0.0016 | 0.0018 | 94% |
| Cr–O | 1.611 | 1 | 0.0014 | 0.0014 | 0.0014 | 0.0015 | 0.0016 | 0.0018 | 95% |
| Cr–O | 1.612 | 1 | 0.0014 | 0.0014 | 0.0015 | 0.0015 | 0.0016 | 0.0018 | 94% |
| Cr–O | 1.614 | 1 | 0.0015 | 0.0015 | 0.0015 | 0.0015 | 0.0017 | 0.0019 | 96% |
| Cr–O | 1.617 | 1 | 0.0015 | 0.0015 | 0.0015 | 0.0015 | 0.0017 | 0.0019 | 95% |
| Cr–O | 1.623 | 1 | 0.0015 | 0.0015 | 0.0015 | 0.0016 | 0.0017 | 0.0019 | 93% |
| Cr–O | 1.624 | 1 | 0.0015 | 0.0015 | 0.0016 | 0.0016 | 0.0018 | 0.0020 | 94% |
| Cr–O | 1.625 | 1 | 0.0015 | 0.0015 | 0.0015 | 0.0015 | 0.0016 | 0.0019 | 93% |
| Cr–O | 1.625 | 1 | 0.0015 | 0.0015 | 0.0015 | 0.0016 | 0.0018 | 0.0020 | 93% |
| Cr–O | 1.626 | 1 | 0.0015 | 0.0015 | 0.0015 | 0.0015 | 0.0017 | 0.0019 | 94% |
| Cr–O | 1.626 | 1 | 0.0015 | 0.0015 | 0.0015 | 0.0016 | 0.0017 | 0.0019 | 94% |
| Cr–O | 1.627 | 1 | 0.0015 | 0.0015 | 0.0015 | 0.0015 | 0.0017 | 0.0019 | 94% |
| Cr–O | 1.627 | 1 | 0.0015 | 0.0015 | 0.0015 | 0.0015 | 0.0017 | 0.0019 | 92% |
| Cr–O | 1.629 | 1 | 0.0015 | 0.0015 | 0.0015 | 0.0015 | 0.0017 | 0.0019 | 93% |
| Cr–O | 1.629 | 1 | 0.0015 | 0.0015 | 0.0015 | 0.0016 | 0.0017 | 0.0019 | 93% |
| Cr–O | 1.633 | 1 | 0.0015 | 0.0015 | 0.0016 | 0.0017 | 0.0018 | 0.0021 | 91% |
| Cr–O | 1.634 | 1 | 0.0015 | 0.0015 | 0.0015 | 0.0016 | 0.0017 | 0.0019 | 92% |
| Cr–O | 1.636 | 1 | 0.0015 | 0.0015 | 0.0015 | 0.0016 | 0.0017 | 0.0019 | 92% |
| Cr–O | 1.640 | 1 | 0.0016 | 0.0016 | 0.0016 | 0.0016 | 0.0018 | 0.0021 | 91% |
| Cr–O | 1.642 | 1 | 0.0016 | 0.0016 | 0.0016 | 0.0017 | 0.0019 | 0.0021 | 92% |
| Cr–O | 1.644 | 1 | 0.0016 | 0.0016 | 0.0016 | 0.0017 | 0.0019 | 0.0022 | 92% |
| Cr–O | 1.747 | 1 | 0.0019 | 0.0019 | 0.0020 | 0.0022 | 0.0026 | 0.0031 | 88% |
| Cr–O | 1.748 | 1 | 0.0019 | 0.0019 | 0.0020 | 0.0022 | 0.0026 | 0.0031 | 90% |
| Cr–O | 1.770 | 1 | 0.0020 | 0.0020 | 0.0020 | 0.0022 | 0.0026 | 0.0031 | 90% |
| Cr–O | 1.777 | 1 | 0.0020 | 0.0020 | 0.0021 | 0.0022 | 0.0026 | 0.0031 | 92% |
| Cr–O | 1.780 | 1 | 0.0020 | 0.0020 | 0.0021 | 0.0023 | 0.0027 | 0.0033 | 92% |
| Cr–O | 1.786 | 1 | 0.0021 | 0.0021 | 0.0022 | 0.0023 | 0.0028 | 0.0033 | 91% |
| Cr–O | 1.796 | 1 | 0.0020 | 0.0021 | 0.0022 | 0.0024 | 0.0028 | 0.0034 | 90% |
| Cr–O | 1.802 | 1 | 0.0021 | 0.0021 | 0.0022 | 0.0024 | 0.0028 | 0.0034 | 90% |
| Cu–O | 2.024 | 1 | 0.0046 | 0.0054 | 0.0077 | 0.0105 | 0.0150 | 0.0196 | 59% |
| Cu–O | 2.049 | 1 | 0.0048 | 0.0060 | 0.0090 | 0.0125 | 0.0180 | 0.0236 | 65% |
| Cu–O | 2.088 | 1 | 0.0045 | 0.0055 | 0.0081 | 0.0112 | 0.0160 | 0.0209 | 52% |
| Cu–O | 2.109 | 1 | 0.0053 | 0.0071 | 0.0110 | 0.0154 | 0.0222 | 0.0293 | 56% |
| Cu–O | 2.140 | 1 | 0.0059 | 0.0081 | 0.0128 | 0.0180 | 0.0262 | 0.0346 | 42% |
| Cu–O | 2.212 | 1 | 0.0083 | 0.0137 | 0.0237 | 0.0344 | 0.0508 | 0.0673 | 18% |

Where a shell is narrow, a measurement sees its thermal σ² and the static variance of its lengths added together. By kind, and split at any gap of over 0.2 Å, these are:

| Pair | Contacts in the primitive cell | Mean length (Å) | Static variance (Å²) | Thermal σ² at 20 K (Å²) | At 300 K | Range of lengths (Å) | Range of σ² at 300 K |
| --- | --- | --- | --- | --- | --- | --- | --- |
| Li–O | 31 | 2.082 | 0.0045 | 0.0112 | 0.0214 | 1.946 to 2.266 | 0.0119 to 0.0428 |
| Na–O | 6 | 2.442 | 0.0206 | 0.0091 | 0.0319 | 2.257 to 2.596 | 0.0100 to 0.0621 |
| Cr–O | 32 | 1.661 | 0.0046 | 0.0016 | 0.0017 | 1.600 to 1.802 | 0.0014 to 0.0024 |
| Cu–O | 6 | 2.104 | 0.0038 | 0.0056 | 0.0170 | 2.024 to 2.212 | 0.0105 to 0.0344 |

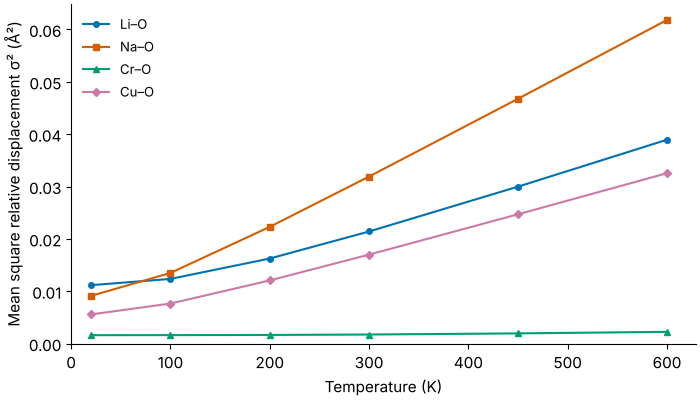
The mean σ² of each kind of near contact in S38. A stiff bond has a small value that rises slowly.

#### Pair distribution

Every pair within 13.5 Å adds a Gaussian of variance σ² at its distance. With ρᵢⱼ(r) the pairs of two elements per Å and per atom, each counted from both of its atoms, ρ the atoms per Å³ and w an element's weight, G(r) = Σ wᵢ·wⱼ·ρᵢⱼ(r)/(⟨w⟩²·r) − 4πr·ρ. Here ρ = 1/12.519. For X-rays w is taken as the atomic number, and for neutrons it is the natural element's scattering length in pymatgen's table. That length is negative for Li, whose pairs with the other elements give negative peaks. At 300 K, in 1/Å²:

| r (Å) | X-rays | neutrons |
| --- | --- | --- |
| 1.20 | −1.20 | −1.20 |
| 1.30 | −1.30 | −1.30 |
| 1.40 | −1.41 | −1.41 |
| 1.50 | −1.38 | −1.42 |
| 1.60 | 7.80 | 4.71 |
| 1.70 | 1.06 | 0.10 |
| 1.80 | 0.65 | −0.40 |
| 1.90 | −1.27 | −2.08 |
| 2.00 | −0.98 | −2.18 |
| 2.10 | −0.94 | −2.11 |
| 2.20 | −1.35 | −2.09 |
| 2.30 | −1.80 | −2.12 |
| 2.40 | −2.12 | −2.21 |
| 2.50 | −2.15 | −1.76 |
| 2.60 | −1.16 | 1.77 |
| 2.70 | −0.15 | 5.21 |
| 2.80 | −0.57 | 3.85 |
| 2.90 | −0.93 | 2.25 |
| 3.00 | −0.85 | 1.37 |
| 3.10 | −0.34 | 0.69 |
| 3.20 | 0.40 | 0.02 |
| 3.30 | 1.03 | −0.48 |
| 3.40 | 1.42 | −0.74 |
| 3.50 | 1.14 | −0.85 |
| 3.60 | 0.46 | −0.91 |
| 3.70 | 0.11 | −0.94 |
| 3.80 | 0.02 | −0.96 |
| 3.90 | 0.10 | −0.86 |
| 4.00 | 0.39 | −0.57 |
| 4.10 | 0.89 | −0.26 |
| 4.20 | 1.47 | −0.04 |
| 4.30 | 1.79 | 0.02 |
| 4.40 | 1.47 | −0.18 |
| 4.50 | 0.53 | −0.57 |
| 4.60 | −0.35 | −0.65 |
| 4.70 | −0.71 | −0.36 |
| 4.80 | −0.70 | −0.01 |
| 4.90 | −0.76 | 0.20 |
| 5.00 | −0.91 | 0.39 |
| 5.10 | −0.90 | 0.77 |
| 5.20 | −0.66 | 1.31 |
| 5.30 | −0.40 | 1.80 |
| 5.40 | −0.31 | 1.94 |
| 5.50 | −0.37 | 1.56 |
| 5.60 | −0.50 | 0.80 |
| 5.70 | −0.58 | 0.05 |
| 5.80 | −0.26 | −0.46 |
| 5.90 | 0.39 | −0.74 |
| 6.00 | 0.49 | −1.09 |
| 6.10 | −0.21 | −1.53 |
| 6.20 | −0.86 | −1.82 |
| 6.30 | −0.84 | −1.73 |
| 6.40 | −0.29 | −1.27 |
| 6.50 | 0.49 | −0.57 |
| 6.60 | 1.25 | 0.07 |
| 6.70 | 1.39 | 0.28 |
| 6.80 | 0.85 | 0.11 |
| 6.90 | 0.32 | 0.01 |
| 7.00 | 0.05 | 0.13 |
| 7.10 | −0.09 | 0.34 |
| 7.20 | −0.08 | 0.49 |
| 7.30 | 0.07 | 0.61 |
| 7.40 | 0.19 | 0.77 |
| 7.50 | 0.21 | 0.93 |
| 7.60 | 0.26 | 1.05 |
| 7.70 | 0.42 | 1.08 |
| 7.80 | 0.46 | 0.97 |
| 7.90 | 0.37 | 0.72 |
| 8.00 | 0.28 | 0.38 |

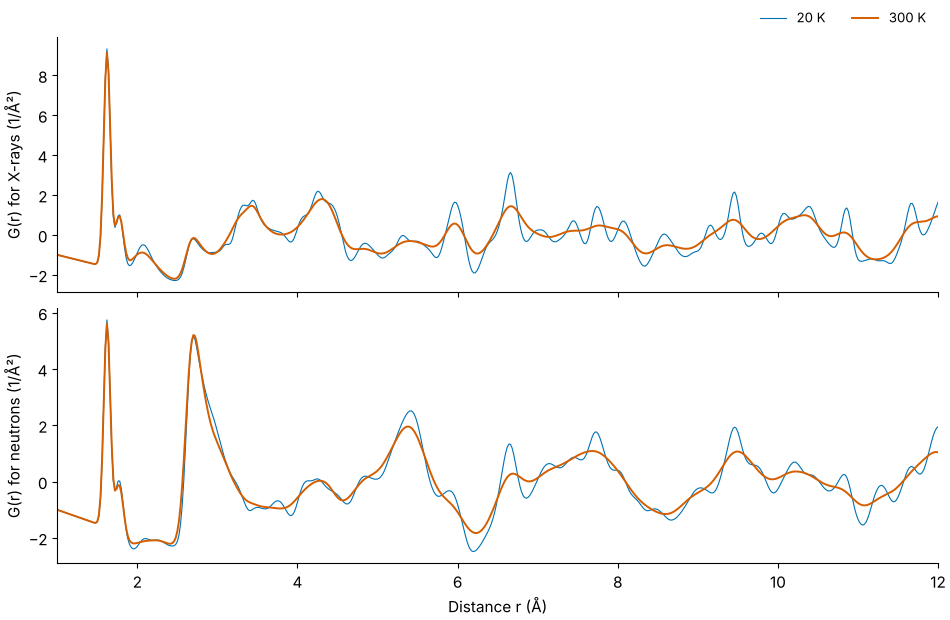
The reduced pair distribution function of S38 at 20 and 300 K, weighted for X-rays and for neutrons. The peaks' widths come from harmonic vibration alone, with no instrument's blur.

#### Kinetic energies and isotopes

An atom's kinetic energy K is half of its share of every mode's energy, and its mean force constant is its mass times its mean square angular frequency. K exceeds the classical 3kT/2 by an amount that, when hot, goes as the force constant over the mass, so among one element's sites the stiffest draws the heavy isotopes most. Modes too soft to count elsewhere are given their classical energy here. For a nominal isotope one unit heavier than the element's mean mass m, whether or not it has one, ln β = (K/kT − 3/2)/(m + 1), to first order in the mass. For the first site below at 300 K that is (45.844/25.852 − 1.5)/(6.94 + 1) = 34.43×10⁻³. Between two phases at equilibrium the difference of their 1000 ln β is the vibrational part of the fractionation, per thousand. In the heaviest elements the nucleus's size matters more.

| Element | Atoms | Nearest neighbour (Å) | K at 20 K (meV) | K at 300 K | K at 600 K | Force constant (N/m) | 1000 ln β at 300 K | At 600 K |
| --- | --- | --- | --- | --- | --- | --- | --- | --- |
| Li | 1 | 2.021 | 28.415 | 45.844 | 81.215 | 41 | 34.43 | 8.91 |
| Li | 1 | 1.946 | 29.743 | 46.464 | 81.542 | 44 | 37.44 | 9.71 |
| Li | 1 | 2.021 | 28.852 | 45.996 | 81.293 | 42 | 35.17 | 9.10 |
| Li | 1 | 2.059 | 25.797 | 44.594 | 80.554 | 33 | 28.34 | 7.30 |
| Li | 1 | 2.025 | 26.498 | 45.012 | 80.777 | 36 | 30.37 | 7.85 |
| Li | 1 | 1.979 | 28.248 | 45.769 | 81.175 | 40 | 34.06 | 8.81 |
| O | 1 | 1.605 | 38.670 | 55.874 | 87.617 | 274 | 38.90 | 11.45 |
| O | 1 | 1.600 | 38.957 | 56.109 | 87.773 | 279 | 39.44 | 11.62 |
| O | 1 | 1.624 | 38.495 | 54.849 | 86.799 | 249 | 36.57 | 10.52 |
| O | 1 | 1.601 | 38.480 | 55.911 | 87.656 | 276 | 38.99 | 11.49 |
| O | 1 | 1.626 | 38.516 | 55.194 | 87.096 | 258 | 37.36 | 10.85 |
| O | 1 | 1.625 | 39.960 | 55.956 | 87.541 | 271 | 39.09 | 11.36 |
| O | 1 | 1.627 | 38.951 | 55.316 | 87.147 | 259 | 37.63 | 10.91 |
| O | 1 | 1.626 | 38.869 | 55.137 | 87.021 | 256 | 37.23 | 10.77 |
| O | 1 | 1.786 | 42.109 | 55.653 | 86.894 | 246 | 38.40 | 10.62 |
| O | 1 | 1.777 | 42.671 | 56.368 | 87.419 | 262 | 40.03 | 11.22 |
| O | 1 | 1.642 | 39.312 | 54.792 | 86.699 | 245 | 36.44 | 10.40 |
| O | 1 | 1.634 | 40.721 | 55.771 | 87.326 | 263 | 38.67 | 11.12 |
| O | 1 | 1.629 | 39.649 | 55.561 | 87.266 | 262 | 38.19 | 11.05 |
| O | 1 | 1.640 | 39.717 | 54.990 | 86.826 | 249 | 36.89 | 10.55 |
| O | 1 | 1.625 | 39.557 | 55.291 | 87.056 | 256 | 37.58 | 10.81 |
| O | 1 | 1.617 | 39.026 | 55.777 | 87.478 | 269 | 38.68 | 11.29 |
| O | 1 | 1.611 | 39.061 | 55.778 | 87.503 | 270 | 38.68 | 11.32 |
| O | 1 | 1.602 | 39.650 | 56.033 | 87.674 | 275 | 39.26 | 11.51 |
| O | 1 | 1.633 | 38.680 | 54.910 | 86.856 | 251 | 36.71 | 10.58 |
| O | 1 | 1.623 | 38.783 | 55.291 | 87.146 | 260 | 37.58 | 10.91 |
| O | 1 | 1.612 | 38.495 | 55.689 | 87.461 | 269 | 38.48 | 11.27 |
| O | 1 | 1.644 | 37.875 | 53.924 | 86.157 | 230 | 34.46 | 9.79 |
| O | 1 | 1.747 | 36.993 | 54.318 | 86.431 | 238 | 35.36 | 10.10 |
| O | 1 | 1.770 | 42.696 | 56.282 | 87.331 | 259 | 39.83 | 11.12 |
| O | 1 | 1.636 | 40.241 | 55.809 | 87.385 | 265 | 38.75 | 11.18 |
| O | 1 | 1.614 | 39.221 | 55.783 | 87.468 | 269 | 38.70 | 11.28 |
| O | 1 | 1.629 | 38.126 | 54.955 | 86.935 | 254 | 36.81 | 10.67 |
| O | 1 | 1.627 | 39.168 | 55.445 | 87.216 | 261 | 37.93 | 10.99 |
| Na | 1 | 2.257 | 14.580 | 41.081 | 78.732 | 43 | 3.71 | 0.95 |
| Cr | 1 | 1.605 | 38.627 | 55.822 | 87.464 | 872 | 12.44 | 3.62 |
| Cr | 1 | 1.600 | 38.762 | 56.388 | 87.884 | 913 | 12.85 | 3.77 |
| Cr | 1 | 1.623 | 39.694 | 56.422 | 87.813 | 902 | 12.88 | 3.74 |
| Cr | 1 | 1.601 | 38.962 | 56.308 | 87.802 | 904 | 12.80 | 3.74 |
| Cr | 1 | 1.625 | 39.444 | 56.338 | 87.774 | 899 | 12.82 | 3.73 |
| Cr | 1 | 1.612 | 39.044 | 56.539 | 87.967 | 920 | 12.96 | 3.80 |
| Cr | 1 | 1.611 | 38.536 | 56.307 | 87.846 | 910 | 12.79 | 3.76 |
| Cr | 1 | 1.602 | 39.295 | 56.449 | 87.891 | 912 | 12.90 | 3.77 |
| Cu | 1 | 2.024 | 11.410 | 40.127 | 78.241 | 69 | 0.81 | 0.21 |

### Limits

As a test, six supercells were drawn from the harmonic phonons' own distribution of displacements, with zero-point motion. This is the rms force that the harmonic constants miss in them, as a share of the whole, at the first of 100, 300 and 600 K where it passes 40%. The test's supercell is smaller than the phonons', and has harmonic constants of its own. A large share need not shift an element's mean frequency much.

| T (K) | All atoms of S38 | Li | O | Na | Cr | Cu |
| --- | --- | --- | --- | --- | --- | --- |
| 100 | 18% | 36% | 19% | 30% | 17% | 40% |
| 600 | 46% | 72% | 50% | 83% | 33% | 78% |

The motion is harmonic, so the peaks are symmetric. These values have no error bar of their own. In S38 46% of the rms force at 600 K isn't harmonic, so its values at that temperature and above are rough. For Cu in S38 40% of the rms force isn't harmonic at 100 K, so that element's motion is rough from there. No separate long-range electric term is added to the phonons, so the splitting of longitudinal from transverse optical modes is missing at Γ and rough near it.

## Optical properties of NaLi6Cr8CuO28 in polymorph S38

It is one ordered structure, in space group P1.

#### Set-up

The cell has 44 atoms, and these vectors in Å, which fix the axes x, y and z and all fractional coordinates: a₁ = (6.6483, 0.0039, -0.0024); a₂ = (-1.0581, 7.6110, -0.0251); a₃ = (-2.6386, -3.4745, 10.6476). The ground state is that of r²SCAN+rVV10 in VASP, at 600 eV on a 3×3×2 mesh, with 316 valence electrons.

```
       N       E                     dE             d eps       ncg     rms          rms(c)
DAV:   1    -0.458936214963E+03   -0.45894E+03   -0.10791E+02  6992   0.702E+01    0.788E+01
DAV:   2    -0.651106347142E+03   -0.19217E+03   -0.59936E+02  7520   0.316E+02    0.488E+02
DAV:   3    -0.647612078752E+03    0.34943E+01   -0.31742E+02  7760   0.976E+01    0.399E+02
DAV:   4    -0.633064628379E+03    0.14547E+02   -0.49323E+02  7344   0.152E+02    0.245E+02
DAV:   5    -0.485048003392E+03    0.14802E+03   -0.26312E+02  7000   0.257E+02    0.101E+02
DAV:   6    -0.445027937693E+03    0.40020E+02   -0.13267E+02  7448   0.997E+01    0.432E+01
DAV:   7    -0.430586766508E+03    0.14441E+02   -0.24724E+01  7168   0.727E+01    0.245E+01
DAV:   8    -0.427654695431E+03    0.29321E+01   -0.55778E+00  7528   0.241E+01    0.208E+01
DAV:   9    -0.425772490311E+03    0.18822E+01   -0.13756E+00  7648   0.125E+01    0.188E+01
DAV:  10    -0.423563191007E+03    0.22093E+01   -0.94655E-01  7392   0.931E+00    0.165E+01
DAV:  11    -0.421285417782E+03    0.22778E+01   -0.11117E+00  7824   0.954E+00    0.140E+01
DAV:  12    -0.419316924675E+03    0.19685E+01   -0.11219E+00  7656   0.126E+01    0.115E+01
DAV:  13    -0.418761597354E+03    0.55533E+00   -0.77601E-01  7680   0.754E+00    0.108E+01
DAV:  14    -0.418467320945E+03    0.29428E+00   -0.31786E-01  7664   0.479E+00    0.902E+00
DAV:  15    -0.417531889360E+03    0.93543E+00   -0.24285E-01  7368   0.109E+01    0.669E+00
DAV:  16    -0.416812427399E+03    0.71946E+00   -0.77417E-01  7096   0.127E+01    0.416E+00
DAV:  17    -0.416915937183E+03   -0.10351E+00   -0.53900E-01  7424   0.443E+00    0.416E+00
DAV:  18    -0.416770286181E+03    0.14565E+00   -0.19984E-01  6728   0.521E+00    0.332E+00
DAV:  19    -0.416796687810E+03   -0.26402E-01   -0.50883E-02  7328   0.201E+00    0.343E+00
DAV:  20    -0.416784530077E+03    0.12158E-01   -0.61362E-02  7488   0.253E+00    0.314E+00
DAV:  21    -0.416739932973E+03    0.44597E-01   -0.50091E-02  7648   0.215E+00    0.223E+00
DAV:  22    -0.416759739424E+03   -0.19806E-01   -0.28083E-01  7176   0.563E+00    0.272E+00
DAV:  23    -0.416747839596E+03    0.11900E-01   -0.74327E-02  7568   0.144E+00    0.222E+00
DAV:  24    -0.416731672087E+03    0.16168E-01   -0.66669E-03  7520   0.757E-01    0.176E+00
DAV:  25    -0.416711374540E+03    0.20298E-01   -0.37004E-02  7552   0.166E+00    0.764E-01
DAV:  26    -0.416712826600E+03   -0.14521E-02   -0.15511E-02  7616   0.828E-01    0.644E-01
DAV:  27    -0.416712098863E+03    0.72774E-03   -0.20665E-03  6504   0.483E-01    0.562E-01
DAV:  28    -0.416711326966E+03    0.77190E-03   -0.73371E-04  7224   0.210E-01    0.489E-01
DAV:  29    -0.416711152150E+03    0.17482E-03   -0.16594E-04  6064   0.110E-01    0.459E-01
DAV:  30    -0.416710063348E+03    0.10888E-02   -0.10200E-03  7528   0.294E-01    0.314E-01
DAV:  31    -0.416709440546E+03    0.62280E-03   -0.10964E-03  7224   0.310E-01    0.183E-01
DAV:  32    -0.416709463703E+03   -0.23157E-04   -0.58939E-04  7216   0.180E-01    0.160E-01
DAV:  33    -0.416709360839E+03    0.10286E-03   -0.15753E-03  6528   0.355E-01    0.120E-01
DAV:  34    -0.416709293091E+03    0.67748E-04   -0.35542E-04  6144   0.133E-01    0.784E-02
DAV:  35    -0.416709234643E+03    0.58448E-04   -0.65642E-05  3744   0.824E-02    0.467E-02
DAV:  36    -0.416709216423E+03    0.18220E-04   -0.82337E-05  4032   0.615E-02    0.216E-02
DAV:  37    -0.416709213868E+03    0.25553E-05   -0.40080E-05  3688   0.494E-02
   1 F= -.41670921E+03 E0= -.41670921E+03  d E =-.119416E-61
```

Its density was then held while many empty bands were found on other meshes. ε₂ is the sum of the squared dipoles of all the vertical transitions at each energy, integrated by tetrahedra, and ε₁ follows from it by the Kramers–Kronig relation. This treats electrons and holes as independent, so it has no excitons, no local fields and no transitions that need a phonon. These are the optical run's main settings.

```
ENCUT = 600
NBANDS = 318
ISMEAR = -5
SIGMA = 0.03
METAGGA = R2SCAN
LUSE_VDW = True
BPARAM = 11.95
CPARAM = 0.0093
ICHARG = 11
LOPTICS = True
OMEGAMAX = 120
NEDOS = 12001
CSHIFT = 1e-06
```

#### Convergence

On the 3×2×2 mesh VASP's real part begins with the static tensor:

```
  frequency dependent      REAL DIELECTRIC FUNCTION (independent particle, no local field effects) density-density
     E(ev)        X           Y           Z          XY          YZ          ZX
    0.000000    6.611481    6.492573    6.334036    0.286011    0.127801   -0.103407
```

On the 4×3×2 mesh VASP's real part begins with the static tensor:

```
  frequency dependent      REAL DIELECTRIC FUNCTION (independent particle, no local field effects) density-density
     E(ev)        X           Y           Z          XY          YZ          ZX
    0.000000    6.619216    6.355465    6.355258    0.352569    0.108187   -0.107206
```

| Mesh | Distinct points | Bands | Complete to (eV) | Least direct gap (eV) | ε₁(0) along x | Along y | Along z | Mean |
| --- | --- | --- | --- | --- | --- | --- | --- | --- |
| 3×2×2 | 8 | 320 | 23.98 | 1.036 | 6.612 | 6.493 | 6.334 | 6.479 |
| 4×3×2 | 14 | 320 | 23.69 | 1.047 | 6.619 | 6.356 | 6.355 | 6.443 |

A run is complete up to its top band's lowest level, measured from the valence top. VASP rounds the number of bands up to suit its processors, so two meshes can have unlike numbers. The finer mesh is the one used from here on. As a check, the static limit was also summed directly from the dipoles at the mesh's points, as ε = 1 + (8π e²/V) Σ w r²/ΔE, where r² is the squared dipole as a mean over x, y and z, with e² = 14.400 eV Å, V = 538.18 Å³ and w each point's weight with its spins. That gives 6.411, against 6.443 from VASP. Up to 21 eV, where both runs are complete, this sum is 6.329 on the coarser mesh and 6.274 on the finer. The table shows how this sum and the oscillator strengths build up with the transitions' energy.

| Up to (eV) | ε₁(0) so far | Electrons' worth of strength |
| --- | --- | --- |
| 2 | 2.312 | 0.93 |
| 3 | 2.655 | 1.72 |
| 4 | 3.589 | 6.23 |
| 5 | 4.212 | 11.06 |
| 6 | 4.699 | 16.86 |
| 7 | 5.129 | 23.94 |
| 8 | 5.458 | 31.11 |
| 9 | 5.692 | 37.69 |
| 10 | 5.787 | 40.96 |
| 12 | 5.871 | 44.93 |
| 14 | 5.968 | 51.40 |
| 16 | 6.066 | 59.98 |
| 18 | 6.156 | 70.08 |
| 20 | 6.235 | 81.34 |
| 22 | 6.302 | 92.64 |
| 24 | 6.344 | 101.33 |
| 26 | 6.370 | 107.50 |
| 28 | 6.381 | 110.87 |
| 30 | 6.386 | 112.29 |
| all | 6.411 | 135.30 |

A complete set of bands would give about the cell's 316 electrons, so 181 are missing, all in transitions above 23.69 eV. One electron's strength at the energy ΔE adds (4π e² ħ²/mV)/ΔE² = 2.56 eV²/ΔE² to the static permittivity. So the permittivity here is too low, by at most 181 × 2.56/23.69² = 0.82, and by less as far as those transitions lie higher.

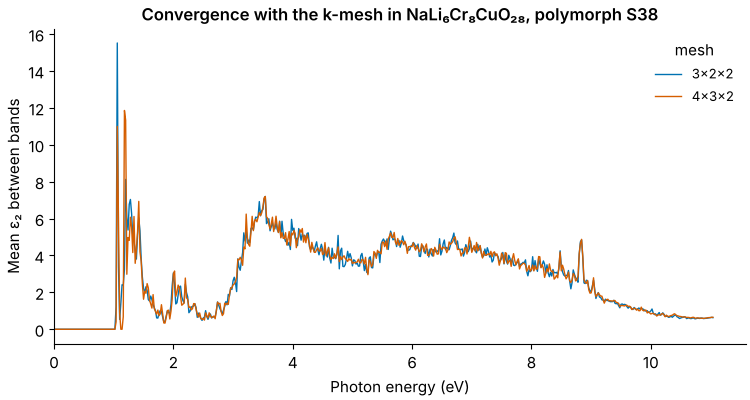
The mean ε₂ of transitions between bands on each k-mesh, as calculated, with no shift and no further smoothing.

#### The gap

The band edges were sought on the finer mesh and in a further run at the held density, at Γ and at the band edges' own points. These are VASP's levels in eV round the gap, where the edges and the least direct gap lie.

```
 k-point     2 :       0.5000    0.0000    0.0000
  band No.  band energies     occupation
    157       1.6292      2.00000
    158       1.8802      2.00000
    159       2.9689      0.00000
    160       3.0723      0.00000
 k-point     3 :       0.0000    0.3333    0.0000
  band No.  band energies     occupation
    157       1.7012      2.00000
    158       1.8196      2.00000
    159       2.8798      0.00000
    160       2.9953      0.00000
 k-point     1 :       0.5000    0.3333    0.5000
  band No.  band energies     occupation
    157       1.7026      2.00000
    158       1.8390      2.00000
    159       2.8860      0.00000
    160       3.0261      0.00000
```

So r²SCAN+rVV10 has the valence top at (0.5, 0, 0) and the conduction bottom at (0, 0.333, 0), and its gap is 2.8798 − 1.8802 = 1.000 eV. The least direct gap is 1.047 eV, at (0.5, 0.333, 0.5).

A semilocal functional tends to make gaps too narrow, so the levels were calculated again in the hybrid HSE06. A gap needs fewer k-points than a spectrum does. It was run at 500 eV on a 3×3×2 mesh, with the band edges' own points added at no weight where the mesh lacks them. r²SCAN was run first with the same settings and no rVV10, to give the starting orbitals and a gap to compare with.

```
 k-point    11 :       0.5000    0.0000    0.0000
  band No.  band energies     occupation
    157       1.6470      2.00000
    158       1.8977      2.00000
    159       2.9837      0.00000
    160       3.0879      0.00000
 k-point     3 :       0.0000    0.3333    0.0000
  band No.  band energies     occupation
    157       1.7194      2.00000
    158       1.8374      2.00000
    159       2.8941      0.00000
    160       3.0106      0.00000
 k-point     5 :      -0.3333    0.3333    0.0000
  band No.  band energies     occupation
    157       1.7278      2.00000
    158       1.8534      2.00000
    159       2.9041      0.00000
    160       3.0102      0.00000
```

Its gap is 2.8941 − 1.8977 = 0.996 eV, and its least direct gap among these few points 1.051 eV. The hybrid then took these settings and cycles.

```
ENCUT = 500
NBANDS = 192
GGA = PE
LHFCALC = True
HFSCREEN = 0.20787
PRECFOCK = Fast
```

```
       N       E                     dE             d eps       ncg     rms          rms(c)
DAV:   1    -0.408497266123E+03   -0.40850E+03   -0.62046E+00  7616   0.359E+01    0.753E+00
DAV:   2    -0.407632655895E+03    0.86461E+00   -0.28251E+00  7040   0.292E+01    0.468E+00
DAV:   3    -0.407868219275E+03   -0.23556E+00   -0.58802E-01  7712   0.608E+00    0.420E+00
DAV:   4    -0.407799015173E+03    0.69204E-01   -0.21992E-01  8048   0.788E+00    0.223E+00
DAV:   5    -0.407799736960E+03   -0.72179E-03   -0.94819E-02  7136   0.397E+00    0.163E+00
DAV:   6    -0.407802537942E+03   -0.28010E-02   -0.31617E-02  7008   0.239E+00    0.134E+00
DAV:   7    -0.407800096412E+03    0.24415E-02   -0.15043E-02  6288   0.169E+00    0.768E-01
DAV:   8    -0.407800174825E+03   -0.78413E-04   -0.17611E-03  4000   0.691E-01
   1 F= -.40780017E+03 E0= -.40780017E+03  d E =-.455456E-24
```

These are its levels at every point that was run.

```
 k-point     1 :       0.0000    0.0000    0.0000
  band No.  band energies     occupation
    157       1.2533      2.00000
    158       1.4396      2.00000
    159       3.3017      0.00000
    160       3.4174      0.00000
 k-point     2 :       0.3333    0.0000    0.0000
  band No.  band energies     occupation
    157       1.2422      2.00000
    158       1.4737      2.00000
    159       3.3495      0.00000
    160       3.4764      0.00000
 k-point     3 :       0.0000    0.3333    0.0000
  band No.  band energies     occupation
    157       1.3191      2.00000
    158       1.4264      2.00000
    159       3.2551      0.00000
    160       3.4022      0.00000
 k-point     4 :       0.3333    0.3333    0.0000
  band No.  band energies     occupation
    157       1.3155      2.00000
    158       1.4403      2.00000
    159       3.2881      0.00000
    160       3.4679      0.00000
 k-point     5 :      -0.3333    0.3333    0.0000
  band No.  band energies     occupation
    157       1.3205      2.00000
    158       1.4357      2.00000
    159       3.2659      0.00000
    160       3.4067      0.00000
 k-point     6 :       0.0000    0.0000    0.5000
  band No.  band energies     occupation
    157       1.2525      2.00000
    158       1.4377      2.00000
    159       3.3422      0.00000
    160       3.4406      0.00000
 k-point     7 :       0.3333    0.0000    0.5000
  band No.  band energies     occupation
    157       1.2396      2.00000
    158       1.4726      2.00000
    159       3.3398      0.00000
    160       3.4797      0.00000
 k-point     8 :       0.0000    0.3333    0.5000
  band No.  band energies     occupation
    157       1.3209      2.00000
    158       1.4203      2.00000
    159       3.2854      0.00000
    160       3.4190      0.00000
 k-point     9 :       0.3333    0.3333    0.5000
  band No.  band energies     occupation
    157       1.3159      2.00000
    158       1.4388      2.00000
    159       3.2783      0.00000
    160       3.4434      0.00000
 k-point    10 :      -0.3333    0.3333    0.5000
  band No.  band energies     occupation
    157       1.3212      2.00000
    158       1.4332      2.00000
    159       3.2709      0.00000
    160       3.4301      0.00000
 k-point    11 :       0.5000    0.0000    0.0000
  band No.  band energies     occupation
    157       1.2376      2.00000
    158       1.4763      2.00000
    159       3.3764      0.00000
    160       3.4931      0.00000
```

The valence top lies at (0.5, 0, 0) and the conduction bottom at (0, 0.333, 0), so the gap is 3.2551 − 1.4763 = 1.779 eV. Among these points the least direct gap is 1.829 eV, at (0, 0.333, 0). At the same settings the hybrid thus changes the gap by +0.782 eV. Those settings, with no rVV10, a lower cutoff and fewer points, take the gap from r²SCAN+rVV10's 1.000 to 0.996 eV, which no error bar here covers. Against the gap of the spectrum's own bands, HSE06's lies 1.7788 − 0.9996 = 0.7792 eV higher. Moving all their empty levels up by that puts their least direct gap at 1.047 + 0.779 = 1.83 eV.

For an error bar both were run again on a 2×2×1 mesh. First r²SCAN, then HSE06:

```
 k-point     2 :       0.5000    0.0000    0.0000
  band No.  band energies     occupation
    157       1.6499      2.00000
    158       1.8978      2.00000
    159       2.9854      0.00000
    160       3.0892      0.00000
 k-point     3 :       0.0000    0.5000    0.0000
  band No.  band energies     occupation
    157       1.7481      2.00000
    158       1.8319      2.00000
    159       2.8602      0.00000
    160       3.0582      0.00000
```

```
 k-point     2 :       0.5000    0.0000    0.0000
  band No.  band energies     occupation
    157       1.2368      2.00000
    158       1.4759      2.00000
    159       3.3779      0.00000
    160       3.4945      0.00000
 k-point     3 :       0.0000    0.5000    0.0000
  band No.  band energies     occupation
    157       1.3572      2.00000
    158       1.4076      2.00000
    159       3.2143      0.00000
    160       3.4698      0.00000
```

Here the gaps are 2.8602 − 1.8978 = 0.962 eV and 3.2143 − 1.4759 = 1.738 eV, so the hybrid's change is +0.776 eV. HSE06's gaps on the two meshes differ by |1.7788 − 1.7384| = 0.0404 eV.

Spin–orbit coupling was left out, since no p, d or f shell of arsenic or a heavier element makes up 5% of either band edge.

#### Which transitions are allowed

A transition's oscillator strength along an axis is f = ΔE |r|² / (ħ²/2m), with r the dipole between its two states, read from VASP's file WAVEDER. It is added up over degenerate levels, for one spin. ħ²/2m is 3.810 eV Å². Here and below, physical constants are CODATA's. V1 is the highest filled band and C1 the lowest empty one. Here a transition counts as allowed if f reaches 0.05 along some axis, as forbidden if it stays under 0.001, and as weak in between. These are the lowest at the points of the further run, among those from at most the 11 highest filled bands to at most the 7 lowest empty ones, with r²SCAN+rVV10's own energies.

At (0.5, 0.333, 0.5):

| ΔE (eV) | From | To | r² along x, y, z (Å²) | f along x | f along y | f along z | Kind |
| --- | --- | --- | --- | --- | --- | --- | --- |
| 1.047 | V1 (Cu d 65%, O p 19% and Cr d 13%) | C1 (Cr d 71% and O p 23%) | 0.2112, 0.2978, 0.0148 | 0.0580 | 0.0818 | 0.0041 | allowed |
| 1.183 | V2 (Cu d 64%, O p 16% and Cr d 16%) | C1 (Cr d 71% and O p 23%) | 0.0348, 0.3477, 0.1489 | 0.0108 | 0.1080 | 0.0462 | allowed |
| 1.187 | V1 (Cu d 65%, O p 19% and Cr d 13%) | C2 (Cr d 70% and O p 25%) | 0.0356, 0.1918, 0.0079 | 0.0111 | 0.0598 | 0.0024 | allowed |
| 1.225 | V1 (Cu d 65%, O p 19% and Cr d 13%) | C3 (Cr d 70% and O p 26%) | 0.0192, 0.1247, 0.0854 | 0.0062 | 0.0401 | 0.0274 | weak |
| 1.300 | V1 (Cu d 65%, O p 19% and Cr d 13%) | C4 (Cr d 68% and O p 28%) | 0.1896, 0.0832, 0.0089 | 0.0647 | 0.0284 | 0.0031 | allowed |
| 1.324 | V2 (Cu d 64%, O p 16% and Cr d 16%) | C2 (Cr d 70% and O p 25%) | 0.0107, 0.0990, 0.0669 | 0.0037 | 0.0344 | 0.0232 | weak |
| 1.358 | V1 (Cu d 65%, O p 19% and Cr d 13%) | C5 (Cr d 66% and O p 29%) | 0.1058, 0.0642, 0.0953 | 0.0377 | 0.0229 | 0.0340 | weak |
| 1.361 | V2 (Cu d 64%, O p 16% and Cr d 16%) | C3 (Cr d 70% and O p 26%) | 0.0272, 0.1518, 0.0273 | 0.0097 | 0.0542 | 0.0097 | allowed |
| 1.383 | V1 (Cu d 65%, O p 19% and Cr d 13%) | C6 (Cr d 67% and O p 29%) | 0.3403, 0.0187, 0.0210 | 0.1235 | 0.0068 | 0.0076 | allowed |
| 1.410 | V1 (Cu d 65%, O p 19% and Cr d 13%) | C7 (Cr d 67% and O p 29%) | 0.2830, 0.0046, 0.0010 | 0.1048 | 0.0017 | 0.0004 | allowed |
| 1.437 | V2 (Cu d 64%, O p 16% and Cr d 16%) | C4 (Cr d 68% and O p 28%) | 0.0087, 0.0383, 0.2851 | 0.0033 | 0.0144 | 0.1075 | allowed |
| 1.494 | V2 (Cu d 64%, O p 16% and Cr d 16%) | C5 (Cr d 66% and O p 29%) | 0.0641, 0.0450, 0.0391 | 0.0251 | 0.0176 | 0.0153 | weak |

At (0.5, 0, 0):

| ΔE (eV) | From | To | r² along x, y, z (Å²) | f along x | f along y | f along z | Kind |
| --- | --- | --- | --- | --- | --- | --- | --- |
| 1.089 | V1 (Cu d 64%, O p 20% and Cr d 12%) | C1 (Cr d 71% and O p 25%) | 0.1007, 0.0490, 0.0228 | 0.0288 | 0.0140 | 0.0065 | weak |
| 1.192 | V1 (Cu d 64%, O p 20% and Cr d 12%) | C2 (Cr d 70% and O p 26%) | 0.1608, 0.2577, 0.1462 | 0.0503 | 0.0806 | 0.0457 | allowed |
| 1.211 | V1 (Cu d 64%, O p 20% and Cr d 12%) | C3 (Cr d 70% and O p 27%) | 0.0148, 0.0102, 0.0022 | 0.0047 | 0.0032 | 0.0007 | weak |
| 1.254 | V1 (Cu d 64%, O p 20% and Cr d 12%) | C4 (Cr d 69% and O p 27%) | 0.4676, 0.1217, 0.0104 | 0.1540 | 0.0401 | 0.0034 | allowed |
| 1.325 | V1 (Cu d 64%, O p 20% and Cr d 12%) | C5 (Cr d 67% and O p 27%) | 0.1289, 0.0842, 0.0038 | 0.0448 | 0.0293 | 0.0013 | weak |
| 1.340 | V2 (Cu d 62%, Cr d 19% and O p 16%) | C1 (Cr d 71% and O p 25%) | 0.0016, 0.1221, 0.3208 | 0.0006 | 0.0429 | 0.1128 | allowed |
| 1.386 | V1 (Cu d 64%, O p 20% and Cr d 12%) | C6 (Cr d 65% and O p 29%) | 0.2308, 0.0630, 0.0075 | 0.0840 | 0.0229 | 0.0027 | allowed |
| 1.388 | V1 (Cu d 64%, O p 20% and Cr d 12%) | C7 (Cr d 67% and O p 29%) | 0.3047, 0.0254, 0.0483 | 0.1110 | 0.0093 | 0.0176 | allowed |
| 1.443 | V2 (Cu d 62%, Cr d 19% and O p 16%) | C2 (Cr d 70% and O p 26%) | 0.0180, 0.0004, 0.1956 | 0.0068 | 0.0002 | 0.0741 | allowed |
| 1.462 | V2 (Cu d 62%, Cr d 19% and O p 16%) | C3 (Cr d 70% and O p 27%) | 0.0032, 0.0227, 0.0490 | 0.0012 | 0.0087 | 0.0188 | weak |
| 1.505 | V2 (Cu d 62%, Cr d 19% and O p 16%) | C4 (Cr d 69% and O p 27%) | 0.0067, 0.0006, 0.0107 | 0.0026 | 0.0002 | 0.0043 | weak |
| 1.576 | V2 (Cu d 62%, Cr d 19% and O p 16%) | C5 (Cr d 67% and O p 27%) | 0.0126, 0.0023, 0.0180 | 0.0052 | 0.0010 | 0.0075 | weak |

At (0, 0.333, 0):

| ΔE (eV) | From | To | r² along x, y, z (Å²) | f along x | f along y | f along z | Kind |
| --- | --- | --- | --- | --- | --- | --- | --- |
| 1.060 | V1 (Cu d 63%, O p 19% and Cr d 15%) | C1 (Cr d 71% and O p 23%) | 0.1121, 0.5188, 0.1490 | 0.0312 | 0.1444 | 0.0415 | allowed |
| 1.176 | V1 (Cu d 63%, O p 19% and Cr d 15%) | C2 (Cr d 70% and O p 25%) | 0.0802, 0.3888, 0.1041 | 0.0247 | 0.1200 | 0.0321 | allowed |
| 1.179 | V2 (Cu d 63%, O p 17% and Cr d 17%) | C1 (Cr d 71% and O p 23%) | 0.0421, 0.1819, 0.0904 | 0.0130 | 0.0563 | 0.0280 | allowed |
| 1.285 | V1 (Cu d 63%, O p 19% and Cr d 15%) | C3 (Cr d 70% and O p 27%) | 0.0106, 0.1018, 0.0204 | 0.0036 | 0.0343 | 0.0069 | weak |
| 1.294 | V2 (Cu d 63%, O p 17% and Cr d 17%) | C2 (Cr d 70% and O p 25%) | 0.0150, 0.0426, 0.1744 | 0.0051 | 0.0145 | 0.0592 | allowed |
| 1.315 | V1 (Cu d 63%, O p 19% and Cr d 15%) | C4 (Cr d 69% and O p 27%) | 0.0873, 0.0700, 0.1114 | 0.0301 | 0.0242 | 0.0385 | weak |
| 1.359 | V1 (Cu d 63%, O p 19% and Cr d 15%) | C5 (Cr d 68% and O p 29%) | 0.0141, 0.0196, 0.0077 | 0.0050 | 0.0070 | 0.0028 | weak |
| 1.403 | V2 (Cu d 63%, O p 17% and Cr d 17%) | C3 (Cr d 70% and O p 27%) | 0.0310, 0.0561, 0.1215 | 0.0114 | 0.0207 | 0.0448 | weak |
| 1.425 | V1 (Cu d 63%, O p 19% and Cr d 15%) | C6 (Cr d 67% and O p 29%) | 0.0091, 0.0063, 0.1275 | 0.0034 | 0.0024 | 0.0477 | weak |
| 1.434 | V2 (Cu d 63%, O p 17% and Cr d 17%) | C4 (Cr d 69% and O p 27%) | 0.0039, 0.0088, 0.0192 | 0.0015 | 0.0033 | 0.0072 | weak |
| 1.461 | V1 (Cu d 63%, O p 19% and Cr d 15%) | C7 (Cr d 67% and O p 30%) | 0.0156, 0.0484, 0.0587 | 0.0060 | 0.0185 | 0.0225 | weak |
| 1.478 | V2 (Cu d 63%, O p 17% and Cr d 17%) | C5 (Cr d 68% and O p 29%) | 0.0051, 0.0273, 0.0901 | 0.0020 | 0.0106 | 0.0350 | weak |

At Γ:

| ΔE (eV) | From | To | r² along x, y, z (Å²) | f along x | f along y | f along z | Kind |
| --- | --- | --- | --- | --- | --- | --- | --- |
| 1.072 | V1 (Cu d 61%, O p 19% and Cr d 17%) | C1 (Cr d 72% and O p 24%) | 0.1166, 0.0074, 0.2886 | 0.0328 | 0.0021 | 0.0812 | allowed |
| 1.183 | V1 (Cu d 61%, O p 19% and Cr d 17%) | C2 (Cr d 71% and O p 24%) | 0.0152, 0.3130, 0.0169 | 0.0047 | 0.0972 | 0.0053 | allowed |
| 1.254 | V2 (Cu d 63%, Cr d 17% and O p 16%) | C1 (Cr d 72% and O p 24%) | 0.0323, 0.1735, 0.2246 | 0.0106 | 0.0571 | 0.0740 | allowed |
| 1.296 | V1 (Cu d 61%, O p 19% and Cr d 17%) | C3 (Cr d 69% and O p 27%) | 0.0651, 0.0817, 0.2158 | 0.0221 | 0.0278 | 0.0734 | allowed |
| 1.328 | V1 (Cu d 61%, O p 19% and Cr d 17%) | C4 (Cr d 69% and O p 27%) | 0.0030, 0.0417, 0.0010 | 0.0010 | 0.0145 | 0.0003 | weak |
| 1.366 | V2 (Cu d 63%, Cr d 17% and O p 16%) | C2 (Cr d 71% and O p 24%) | 0.0980, 0.0231, 0.2742 | 0.0351 | 0.0083 | 0.0983 | allowed |
| 1.418 | V1 (Cu d 61%, O p 19% and Cr d 17%) | C5 (Cr d 68% and O p 27%) | 0.0045, 0.0051, 0.0471 | 0.0017 | 0.0019 | 0.0175 | weak |
| 1.446 | V1 (Cu d 61%, O p 19% and Cr d 17%) | C6 (Cr d 68% and O p 29%) | 0.0165, 0.0292, 0.0161 | 0.0063 | 0.0111 | 0.0061 | weak |
| 1.479 | V2 (Cu d 63%, Cr d 17% and O p 16%) | C3 (Cr d 69% and O p 27%) | 0.0206, 0.0070, 0.0714 | 0.0080 | 0.0027 | 0.0277 | weak |
| 1.507 | V1 (Cu d 61%, O p 19% and Cr d 17%) | C7 (Cr d 67% and O p 30%) | 0.0446, 0.0110, 0.0002 | 0.0176 | 0.0043 | 0.0001 | weak |
| 1.510 | V2 (Cu d 63%, Cr d 17% and O p 16%) | C4 (Cr d 69% and O p 27%) | 0.0003, 0.0014, 0.0740 | 0.0001 | 0.0005 | 0.0293 | weak |
| 1.600 | V2 (Cu d 63%, Cr d 17% and O p 16%) | C5 (Cr d 68% and O p 27%) | 0.0085, 0.0002, 0.0210 | 0.0036 | 0.0001 | 0.0088 | weak |

The lowest transition, at (0.5, 0.333, 0.5), goes from Cu d 65%, O p 19% and Cr d 13% to Cr d 71% and O p 23%. It is allowed, with f = 0.082 along y.

#### The spectrum

These are rows of VASP's imaginary part, every 0.1 eV and then every 0.5, on the 4×3×2 mesh, from just under the gap, before any shift.

```
  frequency dependent IMAGINARY DIELECTRIC FUNCTION (independent particle, no local field effects) density-density
     E(ev)      X         Y         Z        XY        YZ        ZX
    0.800000    0.000000    0.000000    0.000000    0.000000    0.000000    0.000000
    0.900000    0.000000    0.000000    0.000000    0.000000    0.000000    0.000000
    1.000000    0.000000    0.000000    0.000000    0.000000    0.000000    0.000000
    1.100000    0.293776    0.711113    0.474791   -0.186383    0.093203   -0.328656
    1.200000    2.886500   13.463496    4.887669    3.253226   -0.481156    0.576721
    1.300000    3.498713    5.186776    8.849229    1.600817    3.231927   -1.592680
    1.400000    5.239047    3.437818    6.745348   -0.059307    0.546691    0.091176
    1.500000    2.356362    0.627904    1.837315    0.210927    0.067366   -0.093211
    1.600000    2.313697    1.032099    1.136609    0.441166    0.143477   -0.214918
    1.700000    1.273746    0.775298    1.060182    0.512866    0.404484    0.377150
    1.800000    0.615022    1.071184    2.463028    0.126677    0.224021    0.360054
    1.900000    0.821308    0.617169    1.681266    0.255111    0.012225    0.430929
    2.000000    3.464251    2.464894    2.730585   -0.099735    0.378181    1.315632
    2.100000    2.617490    1.910114    2.381524    0.043667    0.344702    0.189669
    2.200000    3.138824    4.034410    2.439442   -1.152980    0.718808    0.540756
    2.300000    1.571104    0.777475    0.759449   -0.044684    0.154450    0.280026
    2.400000    1.048921    0.567232    0.916878   -0.306596    0.014563   -0.242879
    2.500000    0.513304    0.350900    0.956959    0.050935    0.285733   -0.064838
    2.600000    1.363403    0.283716    1.044465    0.210727   -0.032049   -0.173039
    2.700000    0.379194    0.405374    0.747357    0.040636    0.091468    0.132180
    2.800000    1.098388    0.655065    1.097331    0.200811    0.060281   -0.066962
    2.900000    1.860069    1.053291    1.551525   -0.052204    0.048397    0.336480
    3.000000    3.279942    1.799131    2.207743    0.139187   -0.289305   -0.247122
    3.100000    3.734309    2.580532    3.854245   -0.078947    0.297732    0.368838
    3.200000    5.398468    1.952594    4.708906    0.085502   -0.126606    0.622735
    3.300000    6.337301    2.987828    6.042709   -0.710967   -0.255410    1.247867
    3.400000    7.210949    3.719398    6.630748   -0.023980   -0.378173   -0.595353
    3.500000    6.950682    4.110280    8.234425    0.235618   -0.568492   -0.061117
    3.600000    5.450204    5.413690    5.766447    0.094884    0.297915   -0.000115
    3.700000    5.447722    6.432054    5.013444    0.061309   -0.010982    0.582517
    3.800000    5.336450    5.126093    3.609657    0.242545   -0.037728    0.149757
    3.900000    5.316896    4.521640    3.518949   -0.184565   -0.086196    0.106284
    4.000000    5.428892    5.463385    3.909096    0.453471    0.023457    0.294511
    4.100000    4.753706    5.966896    3.952224    0.529221    0.095027   -0.093942
    4.200000    5.498655    6.356627    4.189273   -0.115193    0.031995    0.078966
    4.300000    3.783778    4.084420    3.807093   -0.122537    0.028901   -0.737156
    4.400000    5.090469    3.925867    3.577018    0.538023   -0.295452   -0.527855
    4.500000    4.418853    4.019496    3.802534    0.160152   -0.157033   -0.422939
    4.600000    5.088042    4.077309    4.484186    0.378072   -0.124245   -0.324580
    4.700000    5.006232    3.922112    3.492406    0.083762    0.109349   -0.450995
    4.800000    5.111168    3.024814    3.845358    0.038242    0.063386    0.366744
    4.900000    4.523243    3.076436    3.792659    0.254014    0.334240   -0.233343
    5.000000    3.664599    2.772224    4.137284    0.194193    0.352827   -0.086343
    5.100000    4.317124    2.840700    4.241168    0.124293   -0.048629   -0.004838
    5.200000    4.044263    2.822617    3.734530    0.175515   -0.065556   -0.256262
    5.300000    4.055564    3.257479    3.776489   -0.041678   -0.317225   -0.059272
    5.400000    4.229170    3.189001    3.909884    0.005145   -0.185287    0.030245
    5.500000    5.988930    3.969148    4.615058    0.284965   -0.249618   -0.169814
    5.600000    6.515005    4.375766    4.620189    0.710223   -0.084371    0.387727
    5.700000    6.028157    4.886649    4.464769    0.611269    0.223152    0.244922
    5.800000    5.145595    4.781548    4.012044    0.655325    0.103637    0.190876
    5.900000    4.830209    4.501865    4.497949    0.223539   -0.061936   -0.100595
    6.000000    4.595374    4.200900    4.732360    0.588231   -0.211065   -0.001297
    6.100000    4.581337    4.280915    4.213119   -0.106420   -0.237631    0.120274
    6.200000    4.170479    4.118755    4.237853    0.139795   -0.440826    0.046467
    6.300000    3.778207    3.741452    4.676081   -0.110147   -0.087662   -0.120203
    6.400000    4.459847    4.064022    4.526212    0.330616   -0.216341    0.288235
    6.500000    4.157195    4.170085    4.494656    0.262982   -0.173022   -0.265881
    6.600000    4.472913    4.198885    4.349557    0.573533   -0.137665    0.095202
    6.700000    5.305879    4.842981    4.753256    0.847320    0.072222   -0.380163
    6.800000    4.911868    4.018157    4.010414    0.470299    0.041764   -0.137043
    6.900000    5.216666    4.063702    3.871943    0.536740    0.149393   -0.417710
    7.000000    5.096962    3.458527    3.893660    0.869079   -0.209049   -0.262800
    7.100000    4.842284    3.774503    3.901122    0.445071   -0.064507   -0.323977
    7.200000    5.647746    3.476512    3.821307    0.892052   -0.125485   -0.143264
    7.300000    4.457492    3.491626    3.727102    0.459731   -0.487038    0.457732
    7.400000    4.630427    3.446471    3.952880    0.360102   -0.127359    0.579035
    7.500000    4.757971    3.668420    4.018140    0.115779   -0.229939    0.394915
    7.600000    3.963390    3.179422    3.013313    0.348633   -0.319301   -0.066989
    7.700000    5.726158    3.596954    3.862133    0.361391   -0.183314   -0.247985
    7.800000    3.644485    2.749388    3.036790    0.075397    0.204279   -0.135245
    7.900000    3.908419    2.991022    3.462459    0.434002    0.090947   -0.118730
    8.000000    3.159403    2.922902    3.666218    0.041462    0.349949   -0.154449
    8.100000    4.214262    2.760323    2.805832    0.079807    0.020805   -0.134186
    8.200000    3.486722    2.901041    3.413959    0.075689    0.349457   -0.127350
    8.300000    3.785850    3.069354    3.937620    0.034401    0.152393   -0.320006
    8.400000    2.703703    2.775075    3.030142   -0.060891   -0.379657    0.321358
    8.500000    2.970973    2.977899    3.163259    0.003573   -0.334020   -0.000086
    8.600000    2.869571    3.021137    2.763617   -0.122523   -0.273790    0.293862
    8.700000    2.534458    3.405197    3.471252   -0.349288   -1.159980    0.444831
    8.800000    2.739493    5.489699    4.199266   -0.686367    1.570029   -0.343687
    8.900000    2.291063    2.509318    2.139635   -0.095195    0.561817   -0.120888
    9.000000    2.120750    2.072348    1.923768   -0.009216    0.372187   -0.186738
    9.100000    2.070976    1.741425    1.666926   -0.020608    0.073580   -0.009174
    9.200000    1.742817    1.601174    1.506307    0.130966   -0.077048   -0.056570
    9.300000    1.632954    1.448054    1.400360    0.109812   -0.112143   -0.025018
    9.400000    1.435982    1.467545    1.249573   -0.012571    0.111568   -0.008229
    9.500000    1.182783    1.351760    1.278376    0.062089    0.050041   -0.047000
    9.600000    1.235038    1.424596    1.229798   -0.057042   -0.016923   -0.063796
    9.700000    1.187671    1.181881    1.038661   -0.062346   -0.041342   -0.014729
    9.800000    1.100823    0.923913    0.988530   -0.066928   -0.032948    0.005818
    9.900000    1.146241    0.948874    0.962862   -0.104698    0.013698    0.004051
   10.000000    0.855785    0.782103    0.812339   -0.047248    0.055461   -0.026748
   10.100000    0.630503    0.716417    0.710357   -0.055166   -0.026533    0.049861
   10.200000    0.713899    0.883871    0.911890   -0.059831    0.064973   -0.047618
   10.300000    0.593026    0.775696    0.679881   -0.069048   -0.097316    0.043493
   10.400000    0.655038    0.868950    0.986873   -0.101276   -0.128622    0.083290
   10.500000    0.646543    0.701830    0.741711   -0.029860   -0.071045    0.038224
   10.600000    0.543697    0.685929    0.710880   -0.035634    0.011152    0.034079
   10.700000    0.555854    0.664341    0.709344   -0.020753    0.006143    0.007459
   10.800000    0.512133    0.662707    0.646400   -0.015845    0.001445   -0.002215
   10.900000    0.530076    0.606810    0.646721   -0.008642    0.007961    0.006839
   11.000000    0.605408    0.659219    0.639340   -0.023469    0.024630    0.005727
   11.500000    0.749038    0.777129    0.743331   -0.058714    0.001970    0.049639
   12.000000    0.832461    0.821544    0.933222   -0.042850   -0.049949   -0.007308
   12.500000    0.911362    0.937220    0.922937   -0.078968   -0.004322    0.007763
   13.000000    0.997130    1.024772    1.022258   -0.040518    0.040296    0.026718
   13.500000    1.087952    1.099824    1.081024   -0.049125    0.034678    0.035062
   14.000000    1.043636    1.189617    1.001050   -0.039004    0.030259    0.011275
   14.500000    1.111701    1.164304    1.052016   -0.059816    0.047181   -0.012334
   15.000000    1.178424    1.138542    1.092918   -0.017829   -0.028867   -0.012495
   15.500000    1.175921    1.264768    1.184370    0.045836   -0.051090   -0.012034
   16.000000    1.201660    1.203181    1.178524   -0.049036    0.027299    0.040412
   16.500000    1.125716    1.124174    1.180538   -0.046111    0.014322   -0.065073
   17.000000    1.187326    1.338961    1.283328   -0.042638   -0.027809   -0.004165
   17.500000    1.076743    1.236710    1.232241   -0.085552    0.004655    0.014162
   18.000000    1.219060    1.270859    1.221571   -0.107764   -0.038348   -0.031738
   18.500000    1.132296    1.226346    1.206312   -0.056942   -0.051964   -0.010239
   19.000000    1.135016    1.179099    1.077585   -0.022589   -0.016883   -0.047091
   19.500000    1.080671    1.057512    1.096601   -0.018992   -0.012496   -0.011443
   20.000000    1.189721    1.347135    1.765044    0.009361   -0.091050   -0.072599
   20.500000    1.074710    1.255337    1.190211   -0.000199   -0.023261    0.022538
   21.000000    1.062294    1.043758    1.015825    0.017924    0.058366   -0.039856
   21.500000    0.963822    0.949308    1.017095    0.113891    0.033466    0.011890
   22.000000    0.973318    0.824787    0.955502    0.060494   -0.011117    0.015831
   22.500000    0.855954    0.844913    0.849108    0.049758   -0.014247   -0.052775
   23.000000    0.741738    0.711016    0.672550    0.029306    0.002046    0.028422
   23.500000    0.731340    0.640911    0.663115    0.032720    0.024063   -0.021702
```

Every transition under 30 eV was moved up by the 0.779 eV that brings the gap to HSE06's, with its dipole kept, and ε₁ was found again. That takes the mean static permittivity from 6.44 to 5.40, with principal values from 5.10 to 5.73.

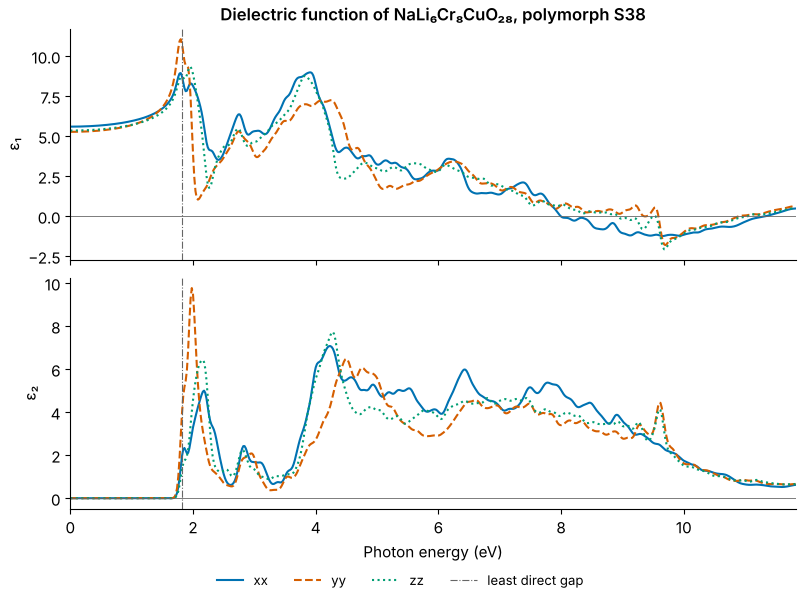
The real (top) and imaginary (bottom) diagonal parts of the dielectric tensor from independent transitions in r²SCAN+rVV10, moved up by 0.78 eV to HSE06's gap, smoothed by 0.05 eV.

The table gives the tensor that results, in the axes above, each value as a mean over 0.02 eV. The complex index is n + ik = √ε, the absorption coefficient is α = 4πk/λ, and the reflectance face on is |(√ε − 1)/(√ε + 1)|². In the table n, k and α are those of the mean of the tensor's diagonal, and R is the mean over its three principal polarisations.

| Energy (eV) | ε₁ xx | ε₁ yy | ε₁ zz | ε₁ xy | ε₁ xz | ε₁ yz | ε₂ xx | ε₂ yy | ε₂ zz | ε₂ xy | ε₂ xz | ε₂ yz | n | k | α (1/µm) | R (%) |
| --- | --- | --- | --- | --- | --- | --- | --- | --- | --- | --- | --- | --- | --- | --- | --- | --- |
| 0.0 | 5.59 | 5.27 | 5.35 | 0.26 | -0.06 | 0.07 | 0.00 | 0.00 | 0.00 | 0.00 | 0.00 | 0.00 | 2.325 | 0.000 | 0.00 | 15.9 |
| 0.5 | 5.67 | 5.36 | 5.43 | 0.26 | -0.06 | 0.07 | 0.00 | 0.00 | 0.00 | 0.00 | 0.00 | 0.00 | 2.342 | 0.000 | 0.00 | 16.1 |
| 0.9 | 5.87 | 5.59 | 5.62 | 0.29 | -0.08 | 0.08 | 0.00 | 0.00 | 0.00 | 0.00 | 0.00 | 0.00 | 2.386 | 0.000 | 0.00 | 16.7 |
| 1.0 | 5.94 | 5.69 | 5.70 | 0.30 | -0.09 | 0.09 | 0.00 | 0.00 | 0.00 | 0.00 | 0.00 | 0.00 | 2.404 | 0.000 | 0.00 | 17.0 |
| 1.1 | 6.03 | 5.81 | 5.80 | 0.31 | -0.10 | 0.09 | 0.00 | 0.00 | 0.00 | 0.00 | 0.00 | 0.00 | 2.425 | 0.000 | 0.00 | 17.3 |
| 1.2 | 6.15 | 5.96 | 5.91 | 0.32 | -0.11 | 0.10 | 0.00 | 0.00 | 0.00 | 0.00 | 0.00 | 0.00 | 2.451 | 0.000 | 0.00 | 17.7 |
| 1.3 | 6.29 | 6.15 | 6.06 | 0.34 | -0.13 | 0.11 | 0.00 | 0.00 | 0.00 | 0.00 | 0.00 | 0.00 | 2.483 | 0.000 | 0.00 | 18.1 |
| 1.4 | 6.47 | 6.41 | 6.24 | 0.35 | -0.16 | 0.12 | 0.00 | 0.00 | 0.00 | 0.00 | 0.00 | 0.00 | 2.525 | 0.000 | 0.00 | 18.7 |
| 1.5 | 6.71 | 6.78 | 6.49 | 0.37 | -0.20 | 0.14 | 0.00 | 0.00 | 0.00 | 0.00 | 0.00 | 0.00 | 2.580 | 0.000 | 0.00 | 19.5 |
| 1.6 | 7.07 | 7.35 | 6.84 | 0.38 | -0.27 | 0.16 | 0.00 | 0.00 | 0.00 | 0.00 | 0.00 | 0.00 | 2.662 | 0.000 | 0.00 | 20.6 |
| 1.7 | 7.68 | 8.45 | 7.42 | 0.34 | -0.44 | 0.22 | 0.00 | 0.00 | 0.00 | 0.00 | 0.00 | 0.00 | 2.802 | 0.000 | 0.00 | 22.4 |
| 1.8 | 10.01 | 12.93 | 9.17 | -0.71 | -1.42 | 0.57 | 0.00 | 0.00 | 0.00 | 0.00 | 0.00 | 0.00 | 3.271 | 0.000 | 0.00 | 27.9 |
| 1.9 | 7.03 | 7.76 | 7.89 | 4.13 | 0.94 | -0.87 | 0.00 | 0.00 | 0.00 | 0.00 | 0.00 | 0.00 | 2.750 | 0.000 | 0.00 | 20.0 |
| 2.0 | 6.97 | -3.15 | 7.72 | -1.32 | 0.68 | 2.48 | 1.46 | 4.61 | 3.12 | 1.17 | 0.57 | 0.74 | 2.093 | 0.732 | 14.83 | 33.6 |
| 2.1 | 7.94 | 0.93 | 6.12 | -0.94 | -0.24 | -0.19 | 2.96 | 3.80 | 5.95 | 1.00 | -1.05 | 2.32 | 2.403 | 0.881 | 18.76 | 24.0 |
| 2.2 | 5.02 | 1.25 | 2.83 | -0.59 | 0.42 | -0.49 | 8.33 | 2.85 | 9.29 | -0.48 | 0.54 | 0.70 | 2.291 | 1.489 | 33.20 | 28.4 |
| 2.3 | 4.87 | 2.98 | 2.10 | -0.01 | 0.30 | -0.18 | 3.52 | 1.36 | 1.28 | 0.49 | -0.13 | -0.02 | 1.899 | 0.541 | 12.61 | 12.2 |
| 2.4 | 3.32 | 3.18 | 3.59 | -0.27 | 0.70 | 0.10 | 1.96 | 1.00 | 1.16 | 0.46 | -0.14 | 0.18 | 1.870 | 0.366 | 8.91 | 11.0 |
| 2.5 | 3.83 | 3.60 | 4.68 | -0.64 | 0.39 | -0.07 | 0.81 | 0.56 | 1.11 | 0.16 | 0.22 | 0.41 | 2.020 | 0.205 | 5.19 | 11.7 |
| 2.6 | 4.90 | 4.00 | 3.63 | -0.23 | 0.18 | -0.37 | 0.74 | 0.65 | 1.04 | 0.18 | 0.32 | -0.07 | 2.053 | 0.197 | 5.20 | 12.2 |
| 2.7 | 5.89 | 5.02 | 4.95 | -0.24 | 0.28 | 0.03 | 0.81 | 0.52 | 1.72 | 0.13 | 0.55 | -0.07 | 2.310 | 0.220 | 6.02 | 16.1 |
| 2.8 | 5.62 | 4.56 | 4.46 | -0.34 | -0.50 | -0.16 | 3.11 | 2.36 | 3.83 | 0.23 | 1.27 | 0.64 | 2.309 | 0.672 | 19.07 | 19.6 |
| 2.9 | 4.37 | 4.62 | 3.83 | -0.57 | -0.35 | -0.06 | 1.61 | 2.14 | 1.59 | 0.14 | 0.05 | 0.15 | 2.110 | 0.421 | 12.38 | 14.3 |
| 3.0 | 4.93 | 3.19 | 4.43 | 0.25 | -0.35 | -0.24 | 1.52 | 2.00 | 1.58 | -0.41 | 0.22 | 0.39 | 2.086 | 0.408 | 12.40 | 14.3 |
| 3.1 | 5.52 | 4.12 | 5.09 | 0.14 | -0.33 | -0.15 | 1.73 | 0.84 | 0.82 | 0.00 | 0.25 | 0.12 | 2.230 | 0.253 | 7.94 | 15.0 |
| 3.2 | 5.25 | 4.24 | 5.27 | 0.41 | -0.06 | -0.14 | 0.96 | 0.25 | 0.80 | -0.04 | -0.24 | 0.08 | 2.223 | 0.151 | 4.89 | 14.5 |
| 3.3 | 5.96 | 5.05 | 5.93 | 0.19 | 0.14 | -0.06 | 0.42 | 0.35 | 0.78 | 0.08 | -0.03 | 0.16 | 2.378 | 0.108 | 3.61 | 16.7 |
| 3.4 | 6.05 | 5.52 | 5.99 | 0.09 | 0.33 | 0.04 | 1.13 | 0.24 | 0.81 | 0.12 | 0.14 | 0.06 | 2.424 | 0.149 | 5.15 | 17.5 |
| 3.5 | 7.85 | 6.36 | 6.54 | -0.13 | 0.00 | 0.02 | 0.92 | 1.16 | 1.05 | -0.17 | -0.04 | 0.39 | 2.638 | 0.198 | 7.02 | 20.5 |
| 3.6 | 7.63 | 6.06 | 6.73 | 0.11 | 0.21 | -0.34 | 0.84 | 0.60 | 0.81 | 0.20 | -0.15 | 0.06 | 2.613 | 0.143 | 5.23 | 20.0 |
| 3.7 | 8.90 | 6.83 | 7.77 | -0.18 | -0.12 | -0.21 | 2.11 | 0.74 | 1.27 | -0.19 | 0.22 | 0.02 | 2.809 | 0.244 | 9.15 | 22.8 |
| 3.8 | 8.43 | 6.91 | 8.90 | -0.11 | 0.55 | -0.30 | 2.83 | 2.04 | 2.50 | 0.09 | -0.42 | -0.47 | 2.874 | 0.427 | 16.46 | 24.3 |
| 3.9 | 8.75 | 6.77 | 8.14 | 0.31 | 0.33 | -0.31 | 4.34 | 2.80 | 4.55 | 0.21 | 1.08 | 0.40 | 2.888 | 0.674 | 26.65 | 25.7 |
| 4.0 | 8.35 | 7.17 | 7.74 | 0.15 | -0.17 | -0.62 | 8.25 | 3.21 | 7.12 | 0.02 | 0.81 | -0.49 | 2.973 | 1.041 | 42.22 | 29.4 |
| 4.1 | 6.85 | 7.37 | 7.24 | 0.40 | -0.98 | -0.55 | 6.84 | 4.18 | 7.24 | -0.45 | 0.95 | -0.78 | 2.876 | 1.059 | 44.00 | 29.0 |
| 4.2 | 6.18 | 7.26 | 5.87 | 0.44 | -0.84 | 0.11 | 7.06 | 3.94 | 7.26 | -0.06 | -0.99 | -0.52 | 2.766 | 1.100 | 46.84 | 28.4 |
| 4.3 | 4.70 | 7.70 | 3.54 | 0.39 | -0.35 | 0.52 | 7.04 | 5.38 | 8.95 | 0.32 | -0.72 | 0.13 | 2.664 | 1.336 | 58.23 | 30.8 |
| 4.4 | 4.03 | 6.47 | 2.53 | -0.22 | 0.06 | 0.14 | 5.40 | 5.24 | 5.71 | -0.37 | -0.42 | 0.36 | 2.378 | 1.146 | 51.09 | 25.9 |
| 4.5 | 4.15 | 5.30 | 2.32 | 0.57 | -0.13 | -0.31 | 5.65 | 7.51 | 5.16 | 0.26 | 0.44 | -0.22 | 2.364 | 1.291 | 58.90 | 27.2 |
| 4.6 | 3.72 | 4.17 | 2.76 | 0.28 | -0.39 | 0.06 | 5.54 | 5.78 | 4.35 | 0.75 | 0.46 | -0.09 | 2.222 | 1.175 | 54.80 | 24.3 |
| 4.7 | 3.23 | 5.24 | 3.16 | 0.56 | -0.40 | 0.16 | 4.95 | 5.78 | 3.97 | -0.07 | -0.05 | 0.12 | 2.250 | 1.089 | 51.86 | 23.4 |
| 4.8 | 3.30 | 3.49 | 3.55 | 0.32 | -0.31 | -0.20 | 5.76 | 6.07 | 4.22 | 0.38 | -0.20 | -0.04 | 2.214 | 1.208 | 58.78 | 24.8 |
| 4.9 | 4.17 | 2.87 | 3.28 | 0.16 | -0.17 | 0.20 | 5.43 | 6.28 | 4.46 | 0.55 | 0.17 | 0.30 | 2.218 | 1.216 | 60.38 | 25.0 |
| 5.0 | 3.18 | 2.30 | 3.18 | 0.23 | -0.51 | -0.07 | 4.85 | 5.49 | 3.79 | 0.35 | -0.23 | 0.14 | 2.050 | 1.148 | 58.17 | 22.8 |
| 5.1 | 3.65 | 1.94 | 2.59 | 0.17 | 0.01 | -0.27 | 4.83 | 5.15 | 4.11 | -0.09 | -0.47 | 0.17 | 2.020 | 1.163 | 60.13 | 23.1 |
| 5.2 | 3.26 | 2.15 | 2.84 | 0.18 | -0.30 | -0.01 | 5.51 | 4.09 | 3.63 | 0.50 | -0.56 | -0.15 | 1.993 | 1.106 | 58.27 | 21.5 |
| 5.3 | 4.00 | 1.71 | 3.10 | 0.30 | -0.08 | -0.08 | 4.63 | 3.83 | 3.92 | 0.24 | -0.59 | -0.15 | 2.000 | 1.032 | 55.43 | 20.8 |
| 5.4 | 2.95 | 1.68 | 2.42 | -0.33 | 0.32 | 0.11 | 4.89 | 3.46 | 3.61 | 0.24 | -0.55 | -0.02 | 1.867 | 1.067 | 58.39 | 20.2 |
| 5.5 | 3.10 | 1.88 | 3.34 | -0.23 | 0.76 | 0.11 | 4.71 | 3.36 | 3.51 | 0.29 | -0.10 | 0.03 | 1.939 | 0.995 | 55.47 | 19.7 |
| 5.6 | 2.13 | 2.38 | 3.38 | 0.12 | -0.16 | 0.05 | 4.93 | 2.88 | 3.55 | 0.09 | 0.30 | 0.26 | 1.902 | 0.995 | 56.49 | 19.3 |
| 5.7 | 2.39 | 2.14 | 3.41 | 0.18 | -0.03 | -0.30 | 4.38 | 2.87 | 3.79 | 0.08 | -0.20 | 0.14 | 1.895 | 0.972 | 56.14 | 18.8 |
| 5.8 | 2.66 | 2.60 | 2.85 | 0.18 | -0.17 | -0.47 | 4.09 | 2.86 | 3.93 | 0.16 | -0.17 | 0.26 | 1.901 | 0.954 | 56.07 | 18.5 |
| 5.9 | 2.74 | 2.81 | 2.68 | 0.24 | -0.03 | -0.15 | 4.02 | 2.90 | 3.94 | 0.15 | -0.39 | 0.17 | 1.909 | 0.948 | 56.70 | 18.4 |
| 6.0 | 2.62 | 2.84 | 2.56 | 0.12 | 0.38 | -0.26 | 4.50 | 3.04 | 4.08 | 0.20 | 0.13 | -0.21 | 1.921 | 1.009 | 61.33 | 19.5 |
| 6.1 | 3.39 | 2.99 | 3.36 | 0.33 | 0.24 | 0.07 | 3.82 | 2.89 | 3.48 | 0.08 | -0.19 | -0.26 | 1.993 | 0.852 | 52.68 | 17.7 |
| 6.2 | 3.54 | 3.45 | 3.15 | 0.45 | -0.08 | 0.03 | 5.13 | 3.47 | 4.22 | 0.00 | -0.11 | 0.07 | 2.102 | 1.017 | 63.90 | 21.1 |
| 6.3 | 3.26 | 3.37 | 2.72 | 0.47 | 0.15 | 0.13 | 5.62 | 4.00 | 4.54 | 0.31 | -0.19 | -0.21 | 2.094 | 1.126 | 71.91 | 22.7 |
| 6.4 | 2.94 | 3.33 | 2.79 | 0.58 | 0.24 | 0.01 | 6.16 | 4.16 | 4.83 | 0.55 | 0.86 | -0.17 | 2.110 | 1.196 | 77.60 | 23.7 |
| 6.5 | 1.39 | 2.44 | 2.34 | 0.02 | -0.25 | -0.01 | 5.60 | 4.30 | 4.27 | 0.54 | 0.04 | 0.24 | 1.898 | 1.245 | 81.99 | 23.7 |
| 6.6 | 1.45 | 2.37 | 2.58 | -0.23 | -0.21 | -0.26 | 5.46 | 4.57 | 4.38 | 0.50 | 0.17 | 0.13 | 1.922 | 1.250 | 83.60 | 24.0 |
| 6.7 | 1.61 | 1.86 | 2.27 | 0.14 | -0.07 | -0.40 | 4.63 | 3.86 | 3.90 | 0.39 | -0.17 | -0.12 | 1.797 | 1.149 | 78.02 | 21.4 |
| 6.8 | 1.37 | 1.97 | 2.18 | -0.21 | -0.16 | -0.33 | 4.75 | 4.04 | 5.24 | 0.59 | -0.26 | -0.52 | 1.853 | 1.262 | 86.95 | 23.7 |
| 6.9 | 1.38 | 1.93 | 1.98 | 0.01 | -0.23 | -0.17 | 4.49 | 4.17 | 3.94 | -0.03 | -0.02 | -0.42 | 1.778 | 1.181 | 82.62 | 22.0 |
| 7.0 | 1.49 | 1.75 | 2.08 | 0.02 | -0.06 | 0.21 | 4.40 | 4.26 | 4.75 | 0.20 | 0.05 | -0.42 | 1.814 | 1.232 | 87.40 | 23.1 |
| 7.1 | 1.85 | 1.78 | 1.67 | 0.12 | 0.04 | 0.01 | 4.18 | 3.96 | 4.98 | -0.23 | -0.28 | -0.10 | 1.801 | 1.214 | 87.38 | 22.6 |
| 7.2 | 1.56 | 1.83 | 1.61 | 0.36 | -0.08 | 0.21 | 4.00 | 3.97 | 4.24 | 0.26 | 0.15 | -0.10 | 1.741 | 1.169 | 85.29 | 21.6 |
| 7.3 | 2.00 | 1.52 | 1.39 | 0.42 | 0.13 | 0.30 | 4.30 | 4.28 | 4.80 | 0.13 | -0.25 | -0.02 | 1.787 | 1.247 | 92.29 | 23.5 |
| 7.4 | 2.22 | 1.46 | 1.54 | 0.38 | -0.22 | 0.29 | 4.86 | 4.42 | 4.91 | 0.39 | 0.17 | 0.11 | 1.840 | 1.284 | 96.33 | 24.4 |
| 7.5 | 1.46 | 0.95 | 0.59 | 0.15 | -0.02 | -0.08 | 5.59 | 4.86 | 4.56 | 1.31 | -0.41 | 0.26 | 1.746 | 1.432 | 108.84 | 26.9 |
| 7.6 | 1.22 | 0.80 | 0.79 | -0.10 | -0.13 | 0.05 | 4.64 | 3.52 | 3.78 | 0.45 | -0.24 | 0.06 | 1.585 | 1.255 | 96.66 | 23.1 |
| 7.7 | 1.40 | 0.96 | 1.11 | -0.20 | 0.27 | -0.19 | 4.84 | 3.69 | 3.75 | 0.41 | -0.15 | 0.23 | 1.645 | 1.245 | 97.13 | 22.9 |
| 7.8 | 0.95 | 1.05 | 0.68 | -0.18 | 0.17 | -0.14 | 5.47 | 3.67 | 3.90 | 0.74 | -0.37 | -0.06 | 1.632 | 1.331 | 105.19 | 24.6 |
| 7.9 | 0.70 | 0.35 | 0.77 | -0.17 | 0.51 | -0.25 | 5.37 | 3.71 | 4.08 | 0.35 | -0.12 | -0.30 | 1.586 | 1.382 | 110.68 | 26.3 |
| 8.0 | -0.32 | 0.69 | 0.88 | -0.35 | 0.60 | -0.43 | 5.15 | 3.34 | 3.56 | 0.77 | -0.10 | -0.33 | 1.493 | 1.345 | 109.03 | 25.4 |
| 8.1 | -0.13 | 0.82 | 0.53 | -0.38 | 0.13 | 0.08 | 4.95 | 3.64 | 4.04 | 0.50 | 0.25 | -0.43 | 1.523 | 1.383 | 113.56 | 26.1 |
| 8.2 | -0.43 | 0.53 | 0.28 | -0.59 | -0.06 | 0.08 | 4.98 | 3.49 | 3.78 | 0.42 | 0.36 | -0.15 | 1.451 | 1.407 | 116.90 | 26.9 |
| 8.3 | -0.34 | 0.51 | 0.12 | -0.16 | 0.03 | -0.01 | 4.11 | 3.68 | 4.09 | 0.41 | 0.52 | -0.31 | 1.425 | 1.390 | 116.97 | 26.9 |
| 8.4 | -0.15 | 0.16 | 0.34 | -0.54 | -0.30 | 0.47 | 4.32 | 3.36 | 3.37 | 0.42 | 0.08 | -0.31 | 1.378 | 1.335 | 113.66 | 25.8 |
| 8.5 | -0.93 | 0.14 | 0.16 | -0.55 | -0.26 | 0.45 | 4.27 | 3.20 | 3.68 | 0.24 | -0.09 | 0.20 | 1.325 | 1.401 | 120.74 | 28.3 |
| 8.6 | -0.66 | 0.48 | 0.26 | -0.29 | -0.16 | 0.15 | 3.99 | 3.01 | 3.35 | 0.08 | -0.27 | 0.04 | 1.319 | 1.308 | 114.05 | 25.5 |
| 8.7 | -0.93 | 0.20 | 0.22 | -0.51 | -0.05 | 0.41 | 3.61 | 2.62 | 3.23 | 0.40 | -0.15 | 0.13 | 1.222 | 1.290 | 113.71 | 25.8 |
| 8.8 | -0.52 | 0.47 | 0.04 | -0.62 | 0.15 | 0.13 | 3.31 | 3.23 | 3.85 | 0.04 | -0.02 | 0.43 | 1.316 | 1.317 | 117.46 | 26.4 |
| 8.9 | -0.62 | 0.36 | 0.71 | -0.42 | -0.15 | 0.56 | 4.22 | 3.61 | 4.00 | -0.04 | -0.41 | 0.80 | 1.431 | 1.377 | 124.23 | 27.4 |
| 9.0 | -1.05 | 0.09 | -0.27 | -0.50 | 0.34 | -0.44 | 3.31 | 2.37 | 2.77 | 0.17 | 0.10 | 0.08 | 1.104 | 1.277 | 116.45 | 27.1 |
| 9.1 | -1.31 | 0.31 | -0.46 | -0.41 | 0.44 | -0.63 | 3.20 | 2.95 | 3.47 | 0.03 | -0.19 | -0.23 | 1.174 | 1.366 | 126.00 | 29.7 |
| 9.2 | -0.96 | 0.74 | -0.04 | -0.56 | 0.09 | -0.29 | 2.90 | 2.74 | 3.12 | -0.01 | 0.08 | -0.38 | 1.190 | 1.226 | 114.34 | 25.6 |
| 9.3 | -0.99 | 0.07 | -0.87 | -0.39 | 0.04 | 0.45 | 3.23 | 3.60 | 3.57 | -0.24 | -0.04 | -0.57 | 1.208 | 1.434 | 135.20 | 30.5 |
| 9.4 | -1.19 | -0.04 | -0.74 | -0.37 | -0.10 | 0.28 | 3.10 | 3.41 | 2.73 | -0.08 | 0.10 | -0.07 | 1.116 | 1.380 | 131.44 | 30.6 |
| 9.5 | -1.20 | 0.08 | -0.29 | -0.38 | -0.20 | 0.75 | 2.56 | 2.96 | 3.18 | -0.28 | 0.27 | -0.82 | 1.111 | 1.306 | 125.71 | 28.6 |
| 9.6 | -1.19 | 0.02 | 0.08 | -0.47 | 0.35 | -0.85 | 2.60 | 6.07 | 5.32 | -1.15 | 0.35 | -0.54 | 1.469 | 1.587 | 154.43 | 35.4 |
| 9.7 | -1.20 | -1.72 | -1.89 | 0.15 | -0.18 | 0.43 | 2.08 | 3.02 | 2.39 | -0.13 | -0.20 | 1.02 | 0.826 | 1.511 | 148.58 | 43.9 |
| 9.8 | -1.04 | -0.70 | -1.14 | -0.22 | -0.03 | 0.26 | 2.00 | 2.65 | 2.17 | -0.36 | -0.27 | 0.73 | 0.868 | 1.309 | 130.02 | 35.8 |
| 9.9 | -1.24 | -1.15 | -1.24 | 0.11 | -0.01 | -0.24 | 2.03 | 2.07 | 1.81 | 0.01 | -0.10 | 0.04 | 0.742 | 1.327 | 133.17 | 38.1 |
| 10.0 | -1.16 | -0.95 | -1.11 | -0.11 | 0.09 | -0.03 | 1.54 | 1.42 | 1.31 | 0.14 | 0.01 | -0.03 | 0.595 | 1.195 | 121.08 | 40.1 |
| 10.1 | -1.17 | -0.67 | -0.82 | -0.07 | 0.09 | 0.10 | 1.59 | 1.53 | 1.50 | 0.20 | -0.03 | -0.09 | 0.668 | 1.156 | 118.31 | 34.9 |
| 10.2 | -1.02 | -0.88 | -0.80 | -0.09 | 0.02 | -0.01 | 1.64 | 1.43 | 1.29 | -0.08 | 0.02 | 0.09 | 0.636 | 1.142 | 118.10 | 36.2 |
| 10.3 | -0.87 | -0.63 | -0.67 | -0.22 | -0.06 | -0.04 | 1.27 | 1.24 | 1.35 | 0.05 | -0.08 | 0.08 | 0.614 | 1.049 | 109.52 | 33.7 |
| 10.4 | -0.76 | -0.61 | -0.67 | -0.14 | 0.05 | 0.00 | 1.31 | 1.25 | 1.15 | 0.09 | -0.08 | 0.05 | 0.605 | 1.021 | 107.66 | 33.1 |
| 10.5 | -0.70 | -0.51 | -0.48 | -0.19 | 0.07 | 0.00 | 1.17 | 1.21 | 1.01 | -0.05 | -0.01 | 0.03 | 0.591 | 0.954 | 101.52 | 31.4 |
| 10.6 | -0.58 | -0.27 | -0.33 | -0.24 | 0.05 | -0.03 | 1.11 | 0.99 | 0.96 | -0.11 | -0.02 | -0.07 | 0.592 | 0.861 | 92.52 | 28.2 |
| 10.7 | -0.73 | -0.37 | -0.40 | -0.13 | 0.08 | 0.01 | 1.17 | 0.96 | 0.95 | -0.17 | 0.01 | 0.06 | 0.568 | 0.905 | 98.16 | 30.7 |
| 10.8 | -0.63 | -0.12 | -0.22 | -0.13 | 0.08 | 0.01 | 0.92 | 0.81 | 0.83 | -0.10 | 0.03 | 0.06 | 0.544 | 0.788 | 86.24 | 27.7 |
| 10.9 | -0.50 | 0.05 | -0.06 | -0.10 | 0.05 | 0.00 | 0.73 | 0.78 | 0.81 | -0.02 | 0.07 | 0.01 | 0.557 | 0.693 | 76.56 | 24.2 |
| 11.0 | -0.36 | -0.05 | -0.14 | -0.14 | 0.07 | -0.17 | 0.63 | 0.87 | 0.81 | -0.06 | 0.04 | 0.01 | 0.551 | 0.699 | 77.98 | 25.5 |
| 11.1 | -0.17 | 0.14 | 0.13 | -0.13 | 0.04 | -0.02 | 0.60 | 0.81 | 0.76 | -0.07 | 0.02 | -0.06 | 0.616 | 0.586 | 65.93 | 18.3 |
| 11.2 | -0.12 | 0.07 | 0.03 | -0.05 | 0.00 | 0.01 | 0.62 | 0.81 | 0.89 | -0.07 | 0.10 | -0.13 | 0.619 | 0.625 | 70.98 | 18.8 |
| 11.3 | -0.04 | 0.17 | 0.13 | -0.06 | -0.02 | 0.06 | 0.61 | 0.67 | 0.75 | -0.02 | 0.04 | -0.05 | 0.620 | 0.545 | 62.47 | 15.6 |
| 11.4 | 0.07 | 0.30 | 0.19 | -0.06 | -0.04 | 0.06 | 0.52 | 0.69 | 0.72 | 0.00 | 0.01 | 0.04 | 0.654 | 0.491 | 56.78 | 12.8 |
| 11.5 | 0.15 | 0.39 | 0.24 | -0.10 | -0.02 | 0.02 | 0.56 | 0.69 | 0.68 | -0.03 | 0.00 | 0.00 | 0.691 | 0.466 | 54.35 | 10.8 |
| 11.6 | 0.29 | 0.45 | 0.34 | -0.09 | -0.01 | 0.03 | 0.52 | 0.65 | 0.64 | -0.03 | -0.01 | 0.01 | 0.730 | 0.413 | 48.53 | 8.1 |
| 11.7 | 0.42 | 0.57 | 0.44 | -0.09 | 0.01 | 0.03 | 0.54 | 0.62 | 0.65 | -0.01 | 0.01 | 0.01 | 0.788 | 0.383 | 45.38 | 6.0 |
| 11.8 | 0.48 | 0.63 | 0.52 | -0.09 | 0.00 | 0.02 | 0.62 | 0.66 | 0.65 | -0.02 | 0.01 | 0.03 | 0.834 | 0.388 | 46.43 | 5.3 |
| 12.0 | 0.56 | 0.77 | 0.63 | -0.11 | 0.02 | -0.01 | 0.65 | 0.73 | 0.68 | -0.01 | -0.01 | 0.00 | 0.895 | 0.384 | 46.68 | 4.4 |
| 12.5 | 0.73 | 0.87 | 0.87 | -0.09 | 0.02 | -0.01 | 0.77 | 0.81 | 0.80 | -0.06 | 0.03 | -0.01 | 0.992 | 0.400 | 50.66 | 4.0 |
| 13.0 | 0.84 | 1.01 | 0.93 | -0.11 | 0.03 | 0.04 | 0.82 | 0.87 | 0.92 | -0.03 | 0.03 | -0.01 | 1.049 | 0.415 | 54.69 | 4.1 |
| 13.5 | 0.92 | 1.04 | 0.96 | -0.03 | 0.01 | 0.05 | 0.99 | 0.93 | 1.02 | -0.02 | 0.00 | 0.00 | 1.085 | 0.451 | 61.73 | 4.7 |
| 14.0 | 0.90 | 1.17 | 0.99 | -0.09 | 0.03 | 0.01 | 1.00 | 1.05 | 1.10 | -0.07 | 0.01 | 0.02 | 1.114 | 0.471 | 66.88 | 5.1 |
| 14.5 | 0.89 | 1.06 | 0.87 | -0.02 | -0.05 | -0.03 | 1.05 | 1.17 | 1.13 | -0.06 | 0.01 | 0.06 | 1.095 | 0.511 | 75.05 | 5.8 |
| 15.0 | 0.95 | 1.00 | 0.96 | -0.05 | -0.01 | -0.02 | 1.02 | 1.16 | 0.98 | -0.05 | 0.02 | 0.03 | 1.096 | 0.480 | 72.97 | 5.2 |
| 15.5 | 0.85 | 0.98 | 0.96 | -0.03 | -0.01 | -0.06 | 1.13 | 1.15 | 1.06 | -0.06 | -0.01 | 0.03 | 1.090 | 0.510 | 80.18 | 5.8 |
| 16.0 | 0.92 | 0.99 | 1.05 | -0.01 | -0.04 | -0.02 | 1.19 | 1.30 | 1.14 | -0.04 | -0.02 | -0.03 | 1.129 | 0.536 | 86.87 | 6.3 |
| 16.5 | 0.84 | 0.94 | 0.93 | -0.04 | -0.01 | 0.00 | 1.19 | 1.32 | 1.13 | -0.02 | 0.02 | 0.02 | 1.100 | 0.553 | 92.53 | 6.7 |
| 17.0 | 0.78 | 0.87 | 0.96 | -0.06 | -0.06 | -0.02 | 1.20 | 1.20 | 1.16 | -0.04 | -0.03 | 0.01 | 1.081 | 0.548 | 94.41 | 6.7 |
| 17.5 | 0.78 | 0.92 | 0.90 | -0.06 | 0.07 | -0.01 | 1.13 | 1.20 | 1.19 | -0.04 | -0.01 | -0.01 | 1.078 | 0.544 | 96.55 | 6.6 |
| 18.0 | 0.76 | 0.80 | 0.83 | -0.04 | 0.03 | -0.01 | 1.09 | 1.20 | 1.25 | -0.02 | -0.01 | -0.02 | 1.053 | 0.559 | 102.01 | 7.0 |
| 18.5 | 0.82 | 0.82 | 0.79 | -0.01 | -0.01 | -0.09 | 1.11 | 1.28 | 1.30 | -0.14 | 0.01 | -0.03 | 1.068 | 0.575 | 107.91 | 7.3 |
| 19.0 | 0.67 | 0.69 | 0.70 | 0.06 | 0.04 | -0.03 | 1.14 | 1.29 | 1.12 | -0.07 | 0.00 | 0.00 | 1.013 | 0.583 | 112.24 | 7.7 |
| 19.5 | 0.62 | 0.58 | 0.68 | 0.08 | -0.02 | 0.00 | 1.12 | 1.28 | 1.16 | -0.01 | 0.02 | -0.01 | 0.992 | 0.598 | 118.14 | 8.3 |
| 20.0 | 0.63 | 0.61 | 0.66 | 0.04 | 0.04 | -0.04 | 1.06 | 1.14 | 1.03 | -0.01 | -0.01 | -0.10 | 0.969 | 0.555 | 112.49 | 7.4 |
| 20.5 | 0.59 | 0.76 | 0.91 | 0.03 | -0.03 | 0.08 | 1.15 | 1.24 | 1.20 | -0.07 | 0.01 | -0.08 | 1.042 | 0.575 | 119.39 | 7.5 |
| 21.0 | 0.43 | 0.36 | 0.36 | 0.05 | 0.03 | -0.04 | 1.18 | 1.35 | 1.45 | -0.01 | -0.01 | 0.00 | 0.939 | 0.706 | 150.18 | 11.8 |
| 21.5 | 0.40 | 0.10 | 0.17 | 0.05 | -0.06 | 0.02 | 1.07 | 1.15 | 1.18 | -0.01 | 0.08 | -0.01 | 0.831 | 0.682 | 148.64 | 13.0 |
| 22.0 | 0.24 | 0.11 | 0.26 | 0.07 | -0.01 | -0.01 | 0.96 | 0.93 | 1.00 | -0.01 | 0.01 | -0.02 | 0.769 | 0.626 | 139.55 | 12.7 |
| 22.5 | 0.47 | 0.22 | 0.26 | 0.05 | 0.00 | 0.02 | 0.94 | 0.90 | 0.89 | 0.08 | 0.00 | 0.00 | 0.800 | 0.569 | 129.66 | 10.4 |
| 23.0 | 0.23 | 0.32 | 0.19 | -0.04 | -0.03 | 0.00 | 0.94 | 0.93 | 0.94 | 0.02 | 0.00 | 0.00 | 0.780 | 0.601 | 140.01 | 11.6 |
| 23.5 | 0.15 | 0.12 | 0.06 | 0.00 | 0.04 | 0.00 | 0.89 | 0.78 | 0.76 | 0.02 | -0.01 | 0.00 | 0.681 | 0.594 | 141.51 | 14.4 |
| 24.0 | 0.18 | 0.13 | 0.15 | -0.01 | -0.03 | 0.02 | 0.75 | 0.66 | 0.66 | 0.02 | 0.01 | 0.00 | 0.657 | 0.528 | 128.51 | 13.2 |

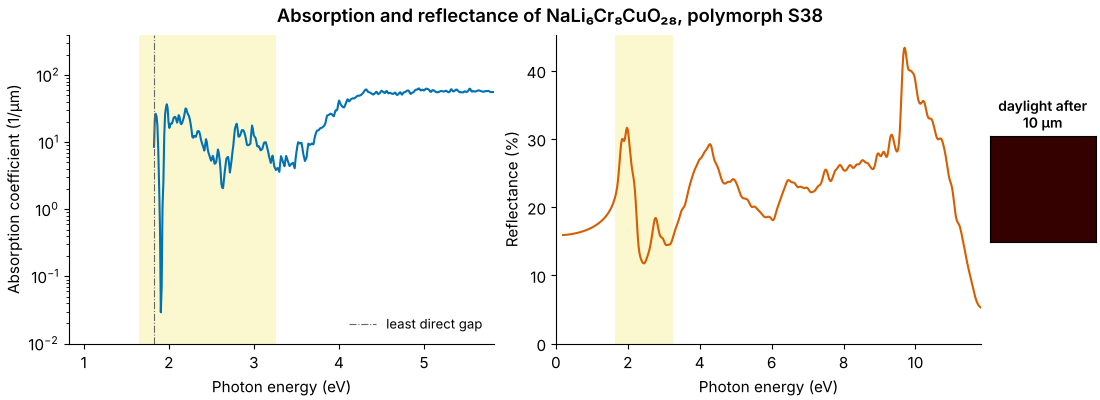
The absorption coefficient of the mean permittivity (left), and the reflectance face on as a mean over polarisations, smoothed by 0.05 eV (middle), moved up by 0.78 eV to HSE06's gap. Yellow marks the visible range. The square is the colour of daylight after 10 µm of the crystal, with no loss to reflection.

Daylight that has passed 10 µm of the crystal has the CIELAB coordinates L* 4, a* 32, b* 8, which is dark purple-red. With no shift it has L* 0, a* 0, b* 0, which is black. Daylight and the eye are the CIE's standards, D65 and the observer of 1931.

These are the most prominent peaks of the mean ε₂ between bands below 12 eV, after smoothing by 0.1 eV. The shares are those of the transitions within 0.25 eV of each, by the shells on which they start and end.

| Energy (eV) | ε₂ | Largest shares |
| --- | --- | --- |
| 2.06 | 5.03 | Cu d → Cr d 44%, Cu d → O p 16% and O p → Cr d 13% |
| 2.86 | 1.84 | Cu d → Cr d 47%, Cu d → O p 19% and O p → Cr d 12% |
| 4.28 | 6.17 | O p → Cr d 57% and O p → O p 23% |
| 6.46 | 4.82 | O p → Cr d 54% and O p → O p 27% |

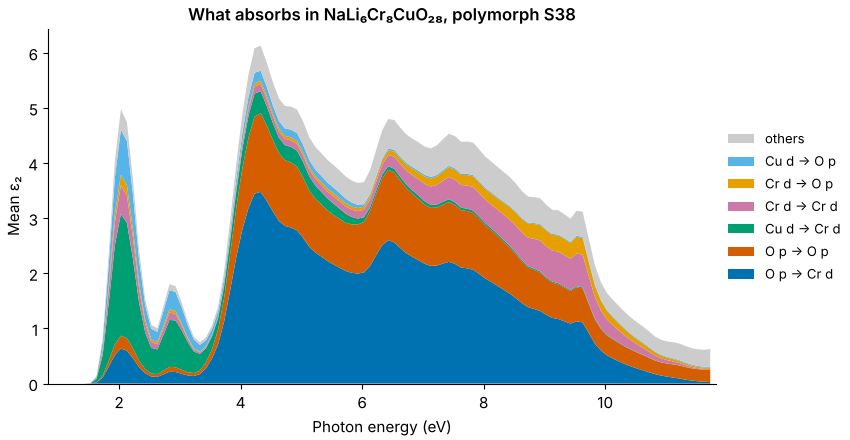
The mean ε₂, moved up by 0.78 eV to HSE06's gap, smoothed by 0.1 eV and split by the shells on which its transitions start and end. The shares are those at the coarser mesh's points, by the states' weights in the atoms' spheres.

#### Energy loss and films

A fast electron loses energy in proportion to −Im(1/ε), which peaks at a plasmon, where ε₁ passes through zero. A peak at which ε₁ stays far from zero comes from transitions between bands, and the main plasmon can lie above the range shown. Local fields, which are left out, move such peaks, and transitions above 30 eV count here only by their static part. The curve is highest near the end of its range, and isn't reliable there, since local fields can damp such a rise strongly and the calculated bands are running out.

A free-standing film of thickness d passes the share |(1 − r²) e^(iδ) / (1 − r² e^(2iδ))|² of the light, with r = (√ε − 1)/(√ε + 1) and δ = 2π √ε d/λ. The table gives it in %, for the mean permittivity.

| Wavelength (nm) | 50 nm | 200 nm | 1000 nm |
| --- | --- | --- | --- |
| 193 | 1.3 | 0.0 | 0.0 |
| 248 | 4.4 | 0.0 | 0.0 |
| 355 | 47.0 | 22.2 | 0.2 |
| 405 | 41.7 | 13.6 | 0.0 |
| 486 | 49.0 | 28.8 | 0.5 |
| 589 | 20.7 | 1.1 | 0.0 |
| 656 | 48.0 | 38.0 | 12.8 |
| 1064 | 69.0 | 93.7 | 51.2 |
| 1550 | 83.1 | 54.4 | 96.7 |
| 2500 | 92.8 | 56.1 | 87.9 |

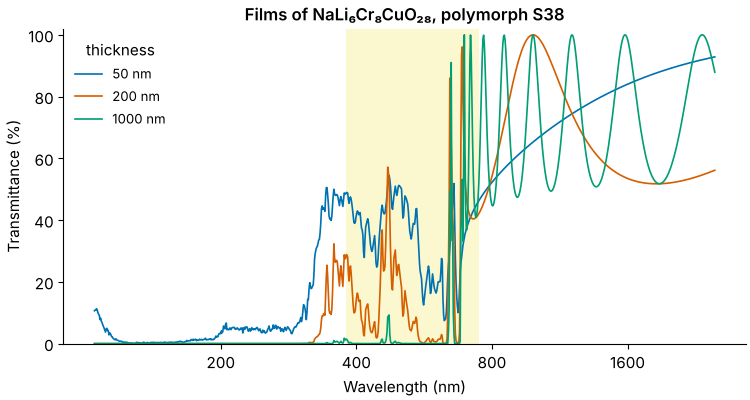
The transmittance of free-standing films of fine grains, with their interference fringes, moved up by 0.78 eV to HSE06's gap. Yellow marks the visible range.

#### Refractive index

Under the gap the principal indices are the roots of the tensor's eigenvalues, and the birefringence is the greatest less the least. The lattice's part, which lowers the index in the infrared, is left out.

| Wavelength (nm) | Least | Middle | Greatest | Mean | Birefringence |
| --- | --- | --- | --- | --- | --- |
| 1064 | 2.366 | 2.437 | 2.517 | 2.440 | 0.151 |
| 1550 | 2.302 | 2.367 | 2.444 | 2.371 | 0.142 |
| 2500 | 2.274 | 2.336 | 2.412 | 2.341 | 0.139 |
| 5000 | 2.262 | 2.323 | 2.399 | 2.328 | 0.137 |

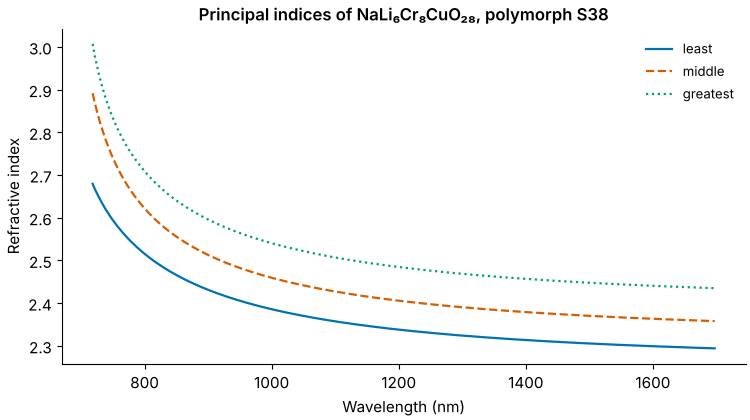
The three principal refractive indices where the crystal doesn't absorb by direct transitions, moved up by 0.78 eV to HSE06's gap. The lattice's part is left out.

Up to 1.37 eV the mean permittivity fits Sellmeier's form n² = 3.9206 + 1.4847 λ²/(λ² − 0.30827), with λ in µm, and misses by 1.1e-03 as a root mean square. From it come the group index, n − λ dn/dλ, and the dispersion of the group velocity, λ³/(2πc²) d²n/dλ². The lattice's part, which turns the dispersion negative in the infrared, is left out.

| Wavelength (nm) | Index | Group index | Dispersion (fs²/mm) |
| --- | --- | --- | --- |
| 1064 | 2.441 | 2.754 | 2574 |
| 1550 | 2.371 | 2.477 | 1028 |
| 2500 | 2.341 | 2.376 | 489 |

#### Excitons

The gap is indirect, so this is the exciton between the two band edges, and not the one that light makes directly. The band structure's run gave the edges' curvatures along x, y and z, as inverse masses in units of the free electron's: 0.063, 0.147, 0.010 for holes and 0.094, 0.026, 0.168 for electrons. Their means are 0.073 and 0.096, so the reduced mass is μ = 1/(0.073 + 0.096) = 5.906. With the electronic permittivity ε = 5.40, the hydrogen model binds an exciton by 13.606 eV × μ/ε² = 2752 meV, at a radius of 0.529 Å × ε/μ = 0.5 Å. That radius is under 8 Å, the least at which the model is trusted here, so the number only says that the exciton is tightly bound.

#### As a solar absorber

A film of thickness d with a mirror behind it absorbs the share 1 − exp(−2αd) of each energy in the standard spectrum AM1.5G (ASTM G173, 1000 W/m²), which gives its short-circuit current J. Its dark current is taken as the emission of a perfect absorber with its gap of 1.7788 eV, without spin–orbit coupling, at 300 K: J₀ = 2πq (kT)³ (x² + 2x + 2) exp(−x)/(h³c²) = 1.75e-24 mA/cm², with q the electron's charge and x the gap over kT. So a weak edge lowers the current, and isn't allowed to raise the open-circuit voltage, V = kT ln(J/J₀ + 1)/q. The efficiency is the greatest power on the diode's curve, J × V × the fill factor, over the sunlight's. All the sunlight above the gap would give 20.2 mA/cm² and 27.5%, which is Shockley and Queisser's limit. Defects, reflection and transport are left out.

| Thickness (nm) | J (mA/cm²) | Share of the light above the gap (%) | V (V) | Fill factor | Efficiency (%) |
| --- | --- | --- | --- | --- | --- |
| 50 | 12.42 | 61 | 1.479 | 0.913 | 16.8 |
| 100 | 15.44 | 76 | 1.485 | 0.913 | 20.9 |
| 200 | 17.19 | 85 | 1.488 | 0.913 | 23.4 |
| 500 | 18.11 | 90 | 1.489 | 0.914 | 24.6 |
| 1000 | 18.34 | 91 | 1.489 | 0.914 | 24.9 |
| 2000 | 18.46 | 91 | 1.490 | 0.914 | 25.1 |
| 5000 | 18.59 | 92 | 1.490 | 0.914 | 25.3 |

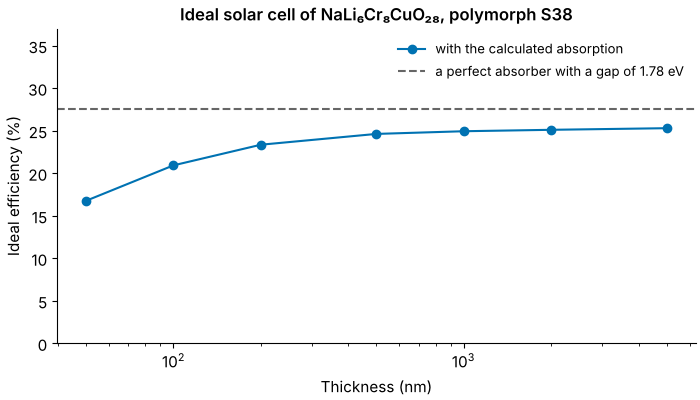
An ideal solar cell's efficiency against the film's thickness, with two passes of the light and a perfect absorber's dark current.

#### Error bars

Each value was found again from the coarser mesh's spectrum, and with the gap raised by its own error bar. Its error bar is the root of the sum of the two changes' squares. That covers the sampling of the Brillouin zone alone, and not along a₃, where both meshes have the same count. The last column has each value with r²SCAN+rVV10's own gap, and so shows how much it hangs on the functional. Neither covers excitons, local fields or the lattice's motion.

|  | Finer mesh | Coarser mesh | Gap raised by its error bar | ± | With no shift |
| --- | --- | --- | --- | --- | --- |
| Mean electronic permittivity after the shift | 5.404 | 5.425 | 5.365 | 0.045 | 6.443 |
| Least principal permittivity | 5.098 | 5.167 | 5.062 | 0.078 | 6.040 |
| Greatest principal permittivity | 5.735 | 5.718 | 5.692 | 0.046 | 6.865 |
| Mean index at 1064 nm | 2.4404 | 2.4477 | 2.4254 | 0.0167 | – |
| Birefringence at 1064 nm without local fields | 0.1511 | 0.1312 | 0.1490 | 0.0200 | – |
| Energy at which absorption first reaches 1 per µm (eV) | 1.826 | 1.826 | 1.867 | 0.040 | 1.047 |
| Absorption 0.5 eV above the least direct gap (1/µm) | 12.86 | 14.23 | 13.13 | 1.40 | 8.20 |
| Absorption 1 eV above the least direct gap (1/µm) | 11.98 | 9.08 | 12.16 | 2.91 | 8.40 |
| Ideal solar efficiency of a 500 nm film (%) | 24.62 | 25.67 | 23.74 | 1.37 | 28.39 |
| Ideal solar efficiency of a 2 µm film (%) | 25.11 | 25.78 | 24.20 | 1.13 | 29.13 |
| Solar limit of a perfect absorber with the same gap (%) | 27.55 | 27.55 | 26.78 | 0.77 | 31.54 |
| Reflectance at 589 nm (%) | 25.13 | 26.20 | 28.47 | 3.50 | 16.37 |

The error bar of HSE06's gaps is the 0.0404 eV between its two meshes, and covers the mesh alone.

#### Limits

The shift rests on HSE06. Another hybrid can give another gap, which the error bars don't cover.

The exciton's radius is too small for the hydrogen model, so its binding is only a rough size.

Local fields differ between the axes, so they can change the birefringence by far more than its error bar here. A self-consistent response to a field includes them, and this spectrum doesn't.

```

mean index at 1064 nm: 2.470, not 2.440 (1% more)
local fields are still left out, and the other values, tables and pictures keep the first bands
wall time: 901 s on 16 CPU cores (Intel(R) Xeon(R) Processor)
```

Further known sources of error: the limited number of empty bands.

## Carrier masses of NaLi6Cr8CuO28 (S38)

The bands are VASP's, in r²SCAN, with a Hubbard U where the polymorph has one.

The values are those of state S38, which stands for the polymorph.

### The bands

The cell, in Å, is the one relaxed in r²SCAN+rVV10, with 44 atoms. Tensors below are in its Cartesian frame, directions in square brackets are the nearest short multiples of its vectors, within 8°, and k-points are fractions of its reciprocal vectors.

```
    6.6483     0.0039    -0.0024
   -1.0581     7.6110    -0.0251
   -2.6386    -3.4745    10.6476
```

The density was found in r²SCAN without spin–orbit coupling, in VASP, with plane waves to 500 eV on a 4×4×3 mesh. rVV10, which serves the forces, is left out.

VASP printed these iterations, with the energy, its change and the residuals:

```
       N       E                     dE             d eps       ncg     rms          rms(c)
DAV:   1    -0.577422717476E+03   -0.57742E+03   -0.10437E+02 15360   0.202E+02    0.877E+01
DAV:   2    -0.654426918403E+03   -0.77004E+02   -0.45299E+02 18944   0.348E+02    0.365E+02
DAV:   3    -0.609916404915E+03    0.44511E+02   -0.20234E+02 19336   0.759E+01    0.282E+02
DAV:   4    -0.457843533152E+03    0.15207E+03   -0.22969E+02 18784   0.107E+02    0.477E+01
DAV:   5    -0.435451775706E+03    0.22392E+02   -0.58056E+01 18056   0.108E+02    0.399E+01
DAV:   6    -0.433208566054E+03    0.22432E+01   -0.14583E+01 18936   0.447E+01    0.352E+01
DAV:   7    -0.432715448691E+03    0.49312E+00   -0.14209E+00 19456   0.115E+01    0.304E+01
DAV:   8    -0.432052679676E+03    0.66277E+00   -0.28093E-01 19800   0.678E+00    0.264E+01
DAV:   9    -0.430281339944E+03    0.17713E+01   -0.66619E-01 19288   0.881E+00    0.192E+01
DAV:  10    -0.427655757593E+03    0.26256E+01   -0.19808E+00 15760   0.215E+01    0.100E+01
DAV:  11    -0.427676167965E+03   -0.20410E-01   -0.14333E+00 19176   0.680E+00    0.110E+01
DAV:  12    -0.426508469647E+03    0.11677E+01   -0.13204E+00 16568   0.205E+01    0.541E+00
DAV:  13    -0.426593560016E+03   -0.85090E-01   -0.94272E-01 18776   0.293E+00    0.521E+00
DAV:  14    -0.426613943489E+03   -0.20383E-01   -0.46599E-02 18616   0.148E+00    0.483E+00
DAV:  15    -0.426783803845E+03   -0.16986E+00   -0.13779E-01 19944   0.573E+00    0.458E+00
DAV:  16    -0.426929409592E+03   -0.14561E+00   -0.26745E-01 19688   0.329E+00    0.458E+00
DAV:  17    -0.426967749879E+03   -0.38340E-01   -0.55534E-02 18944   0.208E+00    0.504E+00
DAV:  18    -0.426811364315E+03    0.15639E+00   -0.37708E-02 18616   0.317E+00    0.439E+00
DAV:  19    -0.426795520923E+03    0.15843E-01   -0.31138E-02 19328   0.168E+00    0.407E+00
DAV:  20    -0.426742414988E+03    0.53106E-01   -0.11336E-02 19568   0.159E+00    0.366E+00
DAV:  21    -0.426737289902E+03    0.51251E-02   -0.63911E-03 18208   0.457E-01    0.358E+00
DAV:  22    -0.426744828320E+03   -0.75384E-02   -0.27461E-04  9120   0.243E-01    0.362E+00
DAV:  23    -0.426754555251E+03   -0.97269E-02   -0.26840E-03 13680   0.588E-01    0.367E+00
DAV:  24    -0.426719777036E+03    0.34778E-01   -0.31088E-03 15048   0.819E-01    0.341E+00
DAV:  25    -0.426555078944E+03    0.16470E+00   -0.21668E-01 20136   0.582E+00    0.190E+00
DAV:  26    -0.426564267535E+03   -0.91886E-02   -0.10509E-01 19224   0.171E+00    0.172E+00
DAV:  27    -0.426571508916E+03   -0.72414E-02   -0.55359E-03 16760   0.598E-01    0.177E+00
DAV:  28    -0.426581802987E+03   -0.10294E-01   -0.96070E-03 16248   0.796E-01    0.186E+00
DAV:  29    -0.426562483121E+03    0.19320E-01   -0.11150E-02 16632   0.125E+00    0.146E+00
DAV:  30    -0.426553437752E+03    0.90454E-02   -0.16852E-02 19216   0.120E+00    0.112E+00
DAV:  31    -0.426553313715E+03    0.12404E-03   -0.45740E-03 17304   0.452E-01    0.102E+00
DAV:  32    -0.426553799214E+03   -0.48550E-03   -0.45968E-04 11400   0.185E-01    0.101E+00
DAV:  33    -0.426552715760E+03    0.10835E-02   -0.74537E-04  9112   0.350E-01    0.960E-01
DAV:  34    -0.426549530700E+03    0.31851E-02   -0.56950E-03 19032   0.662E-01    0.785E-01
DAV:  35    -0.426549664280E+03   -0.13358E-03   -0.15756E-03 16168   0.238E-01    0.760E-01
DAV:  36    -0.426550439998E+03   -0.77572E-03   -0.36775E-05  5824   0.999E-02    0.781E-01
DAV:  37    -0.426550095421E+03    0.34458E-03   -0.19644E-05  5824   0.826E-02    0.768E-01
DAV:  38    -0.426548181795E+03    0.19136E-02   -0.22909E-04  7680   0.221E-01    0.691E-01
DAV:  39    -0.426545712552E+03    0.24692E-02   -0.45975E-03 17656   0.426E-01    0.540E-01
DAV:  40    -0.426545476437E+03    0.23612E-03   -0.43587E-04 11088   0.147E-01    0.521E-01
DAV:  41    -0.426545569190E+03   -0.92753E-04   -0.86816E-05  5848   0.106E-01    0.514E-01
DAV:  42    -0.426544378329E+03    0.11909E-02   -0.63868E-04  7152   0.270E-01    0.415E-01
DAV:  43    -0.426543376483E+03    0.10018E-02   -0.18284E-03 15752   0.337E-01    0.310E-01
DAV:  44    -0.426543514984E+03   -0.13850E-03   -0.61631E-04 10936   0.179E-01    0.297E-01
DAV:  45    -0.426543414646E+03    0.10034E-03   -0.79579E-05  5816   0.943E-02    0.279E-01
DAV:  46    -0.426543390369E+03    0.24277E-04   -0.66005E-05  6064   0.896E-02    0.266E-01
DAV:  47    -0.426543112363E+03    0.27801E-03   -0.10179E-04  5776   0.152E-01    0.234E-01
DAV:  48    -0.426542998754E+03    0.11361E-03   -0.60424E-04 12576   0.113E-01    0.193E-01
DAV:  49    -0.426543001195E+03   -0.24406E-05   -0.44349E-05  6064   0.749E-02
   1 F= -.42654300E+03 E0= -.42654300E+03  d E =-.200924E-31
```

Transport needs the bands' slopes within a few kT of each edge, which a uniform mesh smooths over where a valley is narrow. So the levels were found on an 8×6×4 mesh. No band bends sharply enough near an edge to need a finer spacing there. The mesh has 100 distinct k-points. 5 valence and 17 conduction bands come within 1.2 eV of the edges, and BoltzTraP2 fitted each by a Fourier series that reaches 93 Å in real space. The density, the levels and the fit took 6563 s on 16 CPUs (AMD EPYC).

These are the levels in eV that VASP returned at those k-points, beginning with the nearest to either edge. V1 is the highest valence level and C1 the lowest conduction level.

| k | V3 | V2 | V1 | C1 | C2 | C3 |
| --- | --- | --- | --- | --- | --- | --- |
| (0, 0.5, 0) | 0.9651 | 1.7538 | 1.8314 | 2.8602 | 3.0574 | 3.0948 |
| (0.5, 0, 0) | 0.9302 | 1.6506 | 1.9021 | 2.9880 | 3.0882 | 3.1038 |
| (0.5, 0, 0.25) | 0.9303 | 1.6495 | 1.9020 | 2.9688 | 3.0879 | 3.1207 |
| (0.5, 0, 0.5) | 0.9304 | 1.6484 | 1.9018 | 2.9540 | 3.0825 | 3.1379 |
| (0.375, 0, 0) | 0.9372 | 1.6535 | 1.8986 | 2.9702 | 3.0854 | 3.1110 |
| (0.375, 0, 0.25) | 0.9373 | 1.6521 | 1.8982 | 2.9794 | 3.0760 | 3.1325 |
| (0.375, 0, −0.25) | 0.9368 | 1.6526 | 1.8981 | 2.9454 | 3.0822 | 3.1116 |
| (0.375, 0, 0.5) | 0.9368 | 1.6512 | 1.8976 | 2.9528 | 3.0755 | 3.1298 |
| (0.125, 0.5, 0) | 0.9582 | 1.7612 | 1.8311 | 2.8663 | 3.0572 | 3.0967 |
| (0.125, 0.5, −0.25) | 0.9580 | 1.7626 | 1.8288 | 2.8699 | 3.0585 | 3.1044 |
| (0, 0.5, 0.25) | 0.9662 | 1.7549 | 1.8287 | 2.8702 | 3.0594 | 3.1009 |
| (0.5, 0.167, 0) | 0.9292 | 1.6712 | 1.8919 | 2.9660 | 3.0819 | 3.0962 |
| (0.5, 0.167, 0.25) | 0.9300 | 1.6714 | 1.8917 | 2.9470 | 3.0779 | 3.1019 |
| (0.375, 0.167, 0) | 0.9377 | 1.6712 | 1.8913 | 2.9731 | 3.0777 | 3.1104 |
| (0.5, 0.167, −0.25) | 0.9283 | 1.6696 | 1.8910 | 2.9579 | 3.0648 | 3.1251 |
| (0.5, 0.167, 0.5) | 0.9291 | 1.6698 | 1.8909 | 2.9406 | 3.0633 | 3.1229 |
| (0.375, 0.167, 0.25) | 0.9378 | 1.6713 | 1.8906 | 2.9666 | 3.0941 | 3.1124 |
| (0.375, 0.167, −0.25) | 0.9369 | 1.6705 | 1.8901 | 2.9464 | 3.0758 | 3.1215 |
| (0.375, 0.167, 0.5) | 0.9369 | 1.6706 | 1.8895 | 2.9413 | 3.0827 | 3.1239 |
| (0.25, 0.5, −0.25) | 0.9446 | 1.7710 | 1.8303 | 2.8750 | 3.0476 | 3.0999 |
| (0.5, 0.5, 0.5) | 0.9255 | 1.7693 | 1.8304 | 2.8751 | 3.0356 | 3.0619 |
| (0.375, −0.167, 0) | 0.9328 | 1.6762 | 1.8870 | 2.9467 | 3.0485 | 3.0953 |
| (0.375, −0.167, −0.25) | 0.9333 | 1.6761 | 1.8868 | 2.9321 | 3.0387 | 3.0956 |
| (0.375, −0.167, 0.25) | 0.9317 | 1.6743 | 1.8859 | 2.9593 | 3.0524 | 3.1060 |
| (0.375, −0.167, 0.5) | 0.9322 | 1.6742 | 1.8856 | 2.9436 | 3.0444 | 3.1054 |
| (0.375, 0.5, −0.25) | 0.9327 | 1.7709 | 1.8314 | 2.8778 | 3.0384 | 3.0766 |
| (0.25, 0.5, 0) | 0.9461 | 1.7704 | 1.8318 | 2.8779 | 3.0493 | 3.0954 |
| (0.375, 0.5, 0.5) | 0.9302 | 1.7712 | 1.8305 | 2.8779 | 3.0410 | 3.0716 |
| (0.25, 0, 0) | 0.9532 | 1.6595 | 1.8842 | 2.9421 | 3.0624 | 3.1183 |
| (0.125, 0.5, 0.25) | 0.9589 | 1.7623 | 1.8286 | 2.8785 | 3.0542 | 3.0976 |
| (0.25, 0, 0.25) | 0.9524 | 1.6583 | 1.8834 | 2.9696 | 3.0645 | 3.1175 |
| (0.5, 0.5, 0.25) | 0.9285 | 1.7700 | 1.8311 | 2.8791 | 3.0390 | 3.0627 |
| (0.25, 0, −0.25) | 0.9526 | 1.6587 | 1.8827 | 2.9274 | 3.0572 | 3.1264 |
| (0.25, 0, 0.5) | 0.9518 | 1.6574 | 1.8819 | 2.9514 | 3.0634 | 3.1252 |
| (0.25, 0.167, 0) | 0.9535 | 1.6754 | 1.8810 | 2.9556 | 3.0599 | 3.1235 |
| (0.25, 0.5, 0.5) | 0.9437 | 1.7722 | 1.8285 | 2.8814 | 3.0576 | 3.0864 |
| (0, 0.5, 0.5) | 0.9674 | 1.7562 | 1.8260 | 2.8815 | 3.0540 | 3.1012 |
| (0.125, 0.5, 0.5) | 0.9588 | 1.7638 | 1.8262 | 2.8819 | 3.0586 | 3.0995 |
| (0.25, 0.167, 0.25) | 0.9528 | 1.6752 | 1.8795 | 2.9744 | 3.0727 | 3.1023 |
| (0.25, 0.167, −0.25) | 0.9530 | 1.6753 | 1.8788 | 2.9312 | 3.0694 | 3.1237 |
| (0.375, 0.5, 0) | 0.9353 | 1.7716 | 1.8322 | 2.8836 | 3.0388 | 3.0788 |
| (0.375, 0.5, 0.25) | 0.9328 | 1.7718 | 1.8313 | 2.8839 | 3.0440 | 3.0708 |
| (0.5, 0.5, 0) | 0.9316 | 1.7707 | 1.8317 | 2.8840 | 3.0343 | 3.0717 |
| (0.25, 0.167, 0.5) | 0.9523 | 1.6751 | 1.8774 | 2.9463 | 3.0758 | 3.1147 |
| (0.25, 0.5, 0.25) | 0.9452 | 1.7715 | 1.8301 | 2.8859 | 3.0481 | 3.0910 |
| (0.25, −0.167, 0) | 0.9477 | 1.6823 | 1.8739 | 2.9319 | 3.0192 | 3.0943 |
| (0.25, −0.167, −0.25) | 0.9469 | 1.6818 | 1.8731 | 2.9269 | 3.0138 | 3.1063 |
| (0.25, −0.167, 0.25) | 0.9461 | 1.6811 | 1.8721 | 2.9572 | 3.0324 | 3.0932 |
| (0.25, −0.167, 0.5) | 0.9452 | 1.6807 | 1.8713 | 2.9494 | 3.0314 | 3.1075 |
| (0, 0.333, 0) | 0.9673 | 1.7241 | 1.8411 | 2.8952 | 3.0108 | 3.1220 |
| (0.125, −0.333, 0) | 0.9589 | 1.7304 | 1.8430 | 2.8958 | 2.9992 | 3.1009 |
| (0.25, −0.333, −0.25) | 0.9437 | 1.7347 | 1.8500 | 2.8979 | 3.0105 | 3.0928 |
| (0.375, −0.333, −0.25) | 0.9327 | 1.7309 | 1.8579 | 2.8981 | 3.0189 | 3.0761 |
| (0.375, 0.333, 0) | 0.9361 | 1.7236 | 1.8642 | 2.9250 | 3.0705 | 3.0910 |
| (0.375, 0.333, −0.25) | 0.9343 | 1.7224 | 1.8636 | 2.9130 | 3.0532 | 3.1066 |
| (0.375, 0.333, 0.25) | 0.9355 | 1.7253 | 1.8630 | 2.9191 | 3.0603 | 3.1055 |
| (0.125, −0.333, −0.25) | 0.9572 | 1.7320 | 1.8400 | 2.8994 | 3.0202 | 3.1176 |
| (0.375, 0.333, 0.5) | 0.9338 | 1.7242 | 1.8625 | 2.9067 | 3.0522 | 3.1070 |
| (0.5, 0.333, 0) | 0.9301 | 1.7252 | 1.8625 | 2.9154 | 3.0495 | 3.0803 |
| (0.5, 0.333, 0.25) | 0.9299 | 1.7264 | 1.8617 | 2.9043 | 3.0426 | 3.0802 |
| (0.5, 0.333, −0.25) | 0.9271 | 1.7232 | 1.8617 | 2.9118 | 3.0542 | 3.0764 |
| (0.25, −0.333, 0) | 0.9452 | 1.7339 | 1.8521 | 2.9013 | 3.0011 | 3.0814 |
| (0.125, 0.167, 0) | 0.9661 | 1.6794 | 1.8609 | 2.9348 | 3.0302 | 3.1345 |
| (0.5, 0.333, 0.5) | 0.9270 | 1.7244 | 1.8609 | 2.9018 | 3.0417 | 3.0825 |
| (0.125, 0, 0) | 0.9669 | 1.6642 | 1.8607 | 2.9227 | 3.0370 | 3.1287 |
| (0.25, 0.333, 0) | 0.9494 | 1.7248 | 1.8602 | 2.9215 | 3.0543 | 3.1195 |
| (0.125, 0, 0.25) | 0.9653 | 1.6634 | 1.8598 | 2.9514 | 3.0461 | 3.1140 |
| (0.125, 0.167, 0.25) | 0.9650 | 1.6792 | 1.8592 | 2.9619 | 3.0425 | 3.1108 |
| (0.25, 0.333, −0.25) | 0.9488 | 1.7247 | 1.8591 | 2.9095 | 3.0421 | 3.1323 |
| (0.375, −0.333, 0) | 0.9333 | 1.7303 | 1.8591 | 2.9066 | 3.0190 | 3.0744 |
| (0.125, 0, −0.25) | 0.9659 | 1.6635 | 1.8589 | 2.9235 | 3.0400 | 3.1309 |
| (0.125, 0, 0.5) | 0.9644 | 1.6627 | 1.8580 | 2.9519 | 3.0542 | 3.1123 |
| (0.25, 0.333, 0.25) | 0.9487 | 1.7263 | 1.8579 | 2.9293 | 3.0546 | 3.1136 |
| (0.375, −0.333, 0.5) | 0.9295 | 1.7293 | 1.8565 | 2.9045 | 3.0305 | 3.0780 |
| (0.375, −0.333, 0.25) | 0.9300 | 1.7287 | 1.8577 | 2.9133 | 3.0349 | 3.0699 |
| (0.125, 0.167, −0.25) | 0.9662 | 1.6796 | 1.8574 | 2.9262 | 3.0451 | 3.1238 |
| (0.125, 0.333, −0.25) | 0.9621 | 1.7248 | 1.8469 | 2.9050 | 3.0248 | 3.1298 |
| (0.25, 0.333, 0.5) | 0.9481 | 1.7264 | 1.8569 | 2.9150 | 3.0452 | 3.1377 |
| (0.125, 0.333, 0) | 0.9616 | 1.7241 | 1.8493 | 2.9061 | 3.0303 | 3.1264 |
| (0.125, 0.167, 0.5) | 0.9651 | 1.6794 | 1.8558 | 2.9555 | 3.0487 | 3.1071 |
| (0, 0.333, 0.25) | 0.9667 | 1.7257 | 1.8377 | 2.9069 | 3.0381 | 3.1165 |
| (0.125, −0.167, 0) | 0.9627 | 1.6844 | 1.8549 | 2.9241 | 3.0034 | 3.1092 |
| (0, 0.333, −0.25) | 0.9689 | 1.7251 | 1.8376 | 2.9077 | 3.0107 | 3.1083 |
| (0.125, −0.167, −0.25) | 0.9606 | 1.6841 | 1.8539 | 2.9309 | 3.0073 | 3.1255 |
| (0.125, −0.167, 0.25) | 0.9619 | 1.6844 | 1.8521 | 2.9501 | 3.0184 | 3.0952 |
| (0.125, −0.167, 0.5) | 0.9597 | 1.6841 | 1.8511 | 2.9561 | 3.0271 | 3.1089 |
| (0.25, −0.333, 0.5) | 0.9419 | 1.7345 | 1.8477 | 2.9117 | 3.0286 | 3.0907 |
| (0.25, −0.333, 0.25) | 0.9435 | 1.7336 | 1.8498 | 2.9173 | 3.0159 | 3.0750 |
| (0, 0, 0) | 0.9740 | 1.6655 | 1.8479 | 2.9160 | 3.0265 | 3.1345 |
| (0, 0.167, 0) | 0.9716 | 1.6821 | 1.8474 | 2.9240 | 3.0076 | 3.1297 |
| (0.125, −0.333, 0.25) | 0.9594 | 1.7313 | 1.8395 | 2.9155 | 3.0065 | 3.0884 |
| (0, 0, 0.25) | 0.9725 | 1.6649 | 1.8467 | 2.9336 | 3.0355 | 3.1214 |
| (0, 0.167, 0.25) | 0.9697 | 1.6820 | 1.8461 | 2.9435 | 3.0185 | 3.1256 |
| (0.125, 0.333, 0.25) | 0.9613 | 1.7255 | 1.8461 | 2.9213 | 3.0508 | 3.1055 |
| (0, 0, 0.5) | 0.9709 | 1.6645 | 1.8454 | 2.9526 | 3.0498 | 3.1082 |
| (0.125, −0.333, 0.5) | 0.9577 | 1.7329 | 1.8366 | 2.9183 | 3.0323 | 3.0973 |
| (0, 0.167, −0.25) | 0.9720 | 1.6826 | 1.8437 | 2.9356 | 3.0242 | 3.1082 |
| (0.125, 0.333, 0.5) | 0.9618 | 1.7262 | 1.8437 | 2.9224 | 3.0289 | 3.1241 |
| (0, 0.167, 0.5) | 0.9701 | 1.6824 | 1.8425 | 2.9605 | 3.0307 | 3.1051 |
| (0, 0.333, 0.5) | 0.9682 | 1.7267 | 1.8342 | 2.9234 | 3.0268 | 3.1070 |

BoltzTraP2 returned 1.9021 eV for the valence band's top and 2.8603 eV for the conduction band's bottom. Their difference is a gap of 0.958 eV, against 1.016 eV in the run that relaxed the cell, which had rVV10 and other settings. A semilocal gap is too narrow, and a hybrid functional widens it by mixing in exact exchange. In separate runs in our DFT code, the dielectric-dependent hybrid of r²SCAN made this state's gap 1.435 eV wider than r²SCAN did, so for transport the two sides were moved that much further apart. That matters only for carriers that heat excites across it, and leaves the masses as they are.

A series can swing between its points, so 40 further k-points beside the edges were calculated and kept out of the fit:

| k | V1 calculated | V1 fitted | C1 calculated | C1 fitted |
| --- | --- | --- | --- | --- |
| (0.005, −0.488, −0.007) | 1.8314 | 1.8314 | 2.8604 | 2.8604 |
| (−0.014, −0.491, 0.039) | 1.8314 | 1.8314 | 2.8606 | 2.8607 |
| (0.035, 0.468, 0.024) | 1.8322 | 1.8321 | 2.8629 | 2.8630 |
| (−0.028, 0.441, 0.102) | 1.8321 | 1.8320 | 2.8664 | 2.8666 |
| (0.005, −0.488, 0.243) | 1.8290 | 1.8289 | 2.8701 | 2.8703 |
| (−0.014, −0.491, 0.289) | 1.8282 | 1.8281 | 2.8724 | 2.8726 |
| (0.035, 0.468, 0.274) | 1.8289 | 1.8289 | 2.8753 | 2.8756 |
| (−0.028, 0.441, 0.352) | 1.8279 | 1.8279 | 2.8811 | 2.8819 |
| (0.13, −0.488, −0.007) | 1.8309 | 1.8309 | 2.8663 | 2.8664 |
| (0.111, −0.491, 0.039) | 1.8309 | 1.8309 | 2.8659 | 2.8661 |
| (0.16, 0.468, 0.024) | 1.8333 | 1.8331 | 2.8734 | 2.8736 |
| (0.097, 0.441, 0.102) | 1.8342 | 1.8340 | 2.8743 | 2.8748 |
| (0.13, −0.488, −0.257) | 1.8283 | 1.8284 | 2.8702 | 2.8702 |
| (0.111, −0.491, −0.211) | 1.8291 | 1.8291 | 2.8676 | 2.8676 |
| (0.16, 0.468, −0.226) | 1.8322 | 1.8316 | 2.8729 | 2.8731 |
| (0.097, 0.441, −0.148) | 1.8345 | 1.8339 | 2.8715 | 2.8720 |
| (0.255, −0.488, −0.257) | 1.8297 | 1.8300 | 2.8749 | 2.8749 |
| (0.236, −0.491, −0.211) | 1.8300 | 1.8303 | 2.8737 | 2.8736 |
| (0.285, 0.468, −0.226) | 1.8348 | 1.8336 | 2.8794 | 2.8794 |
| (0.222, 0.441, −0.148) | 1.8385 | 1.8371 | 2.8810 | 2.8811 |
| (0.38, 0.012, −0.007) | 1.8991 | 1.8990 | 2.9718 | 2.9718 |
| (0.361, 0.009, 0.039) | 1.8978 | 1.8977 | 2.9726 | 2.9725 |
| (0.41, −0.032, 0.024) | 1.8997 | 1.8997 | 2.9765 | 2.9765 |
| (0.347, −0.059, 0.102) | 1.8941 | 1.8940 | 2.9680 | 2.9682 |
| (0.38, 0.012, 0.243) | 1.8987 | 1.8987 | 2.9802 | 2.9802 |
| (0.361, 0.009, 0.289) | 1.8971 | 1.8971 | 2.9764 | 2.9767 |
| (0.41, −0.032, 0.274) | 1.8993 | 1.8992 | 2.9758 | 2.9757 |
| (0.347, −0.059, 0.352) | 1.8932 | 1.8931 | 2.9682 | 2.9684 |
| (−0.495, 0.012, −0.007) | 1.9020 | 1.9020 | 2.9878 | 2.9878 |
| (0.486, 0.009, 0.039) | 1.9021 | 1.9020 | 2.9877 | 2.9876 |
| (−0.465, −0.032, 0.024) | 1.9016 | 1.9015 | 2.9858 | 2.9858 |
| (0.472, −0.059, 0.102) | 1.9003 | 1.9002 | 2.9833 | 2.9830 |
| (−0.495, 0.012, 0.243) | 1.9020 | 1.9020 | 2.9680 | 2.9680 |
| (0.486, 0.009, 0.289) | 1.9019 | 1.9019 | 2.9666 | 2.9665 |
| (−0.465, −0.032, 0.274) | 1.9013 | 1.9013 | 2.9616 | 2.9616 |
| (0.472, −0.059, 0.352) | 1.9000 | 1.8998 | 2.9626 | 2.9625 |
| (−0.495, 0.012, 0.493) | 1.9018 | 1.9017 | 2.9539 | 2.9539 |
| (0.486, 0.009, −0.461) | 1.9018 | 1.9017 | 2.9539 | 2.9539 |
| (−0.465, −0.032, −0.476) | 1.9013 | 1.9012 | 2.9539 | 2.9540 |
| (0.472, −0.059, −0.398) | 1.9002 | 1.9001 | 2.9514 | 2.9513 |

Over all the bands, weighted by how near each level is to its edge, the root mean square miss is 1.3 meV. The series doesn't overshoot the calculated edges.

### Valleys and band edges

A valley is a minimum of a band's distance from the gap. Minima with a barrier of under 15 meV between them count as one valley, which is placed at a point of symmetry if it holds one, and its depth is that of its lowest point. These lie within 0.3 eV of their edge. Copies are those that symmetry makes, less any that are joined in that way, and more copies or bands hold more carriers at the same energy.

| Carriers | k | Depth (eV) | Copies | Bands |
| --- | --- | --- | --- | --- |
| holes | (0.5, 0, 0) | 0.000 | 1 | 1 |
| holes | (0.5, 0.5, 0) | 0.129 | 1 | 1 |
| electrons | (0, 0.5, 0) | 0.000 | 1 | 1 |
| electrons | (0.133, −0.267, 0) | 0.129 | 2 | 1 |
| electrons | (0.5, 0.5, 0.5) | 0.200 | 1 | 1 |
| electrons | (0.5, 0.5, 0) | 0.251 | 1 | 1 |
| electrons | (0.333, 0.483, −0.056) | 0.285 | 2 | 1 |

The highest valence band is 0.08 eV wide among the calculated points, and the lowest conduction band 0.13 eV.

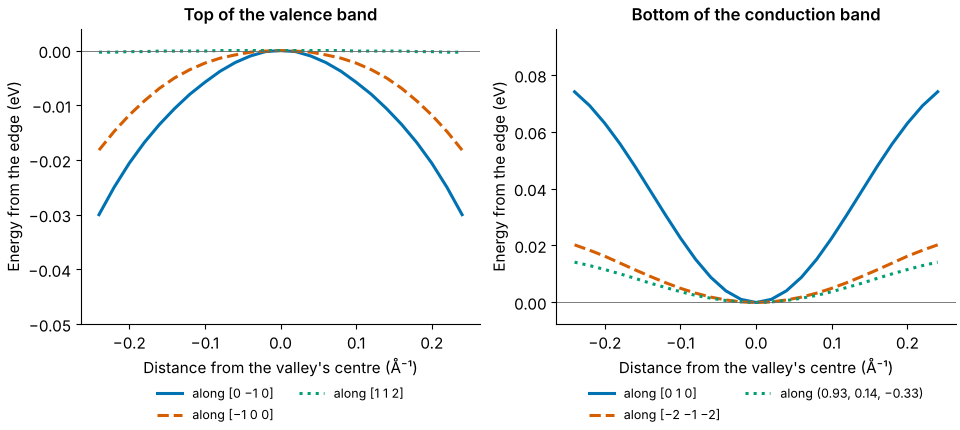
The interpolated bands of NaLi6Cr8CuO28 (S38) near each edge, in r²SCAN, along the three principal axes of that side's conductivity. Thick lines are the band at the edge, and thin ones any of the next three that come into view. The two panels have their own scales.

The band at the holes' edge, in eV from that edge, through k = (0.5, 0, 0):

| Distance (Å⁻¹) | Along [0 −1 0] | Along [−1 0 0] | Along [1 1 2] |
| --- | --- | --- | --- |
| −0.24 | −0.0300 | −0.0182 | −0.0003 |
| −0.22 | −0.0250 | −0.0148 | −0.0003 |
| −0.20 | −0.0206 | −0.0118 | −0.0002 |
| −0.18 | −0.0168 | −0.0092 | −0.0002 |
| −0.16 | −0.0135 | −0.0069 | −0.0001 |
| −0.14 | −0.0106 | −0.0050 | −0.0001 |
| −0.12 | −0.0080 | −0.0035 | −0.0001 |
| −0.10 | −0.0058 | −0.0023 | −0.0001 |
| −0.08 | −0.0038 | −0.0014 | 0.0000 |
| −0.06 | −0.0022 | −0.0008 | 0.0000 |
| −0.04 | −0.0010 | −0.0003 | 0.0000 |
| −0.02 | −0.0002 | −0.0001 | 0.0000 |
| 0.00 | 0.0000 | 0.0000 | 0.0000 |
| 0.02 | −0.0002 | −0.0001 | 0.0000 |
| 0.04 | −0.0010 | −0.0003 | 0.0000 |
| 0.06 | −0.0022 | −0.0008 | 0.0000 |
| 0.08 | −0.0038 | −0.0014 | 0.0000 |
| 0.10 | −0.0058 | −0.0023 | −0.0001 |
| 0.12 | −0.0080 | −0.0035 | −0.0001 |
| 0.14 | −0.0106 | −0.0050 | −0.0001 |
| 0.16 | −0.0135 | −0.0069 | −0.0001 |
| 0.18 | −0.0168 | −0.0092 | −0.0002 |
| 0.20 | −0.0206 | −0.0118 | −0.0002 |
| 0.22 | −0.0250 | −0.0148 | −0.0003 |
| 0.24 | −0.0300 | −0.0182 | −0.0003 |

Its rise is its mean move away from the gap at ±0.04 Å⁻¹, and a parabola has m/mₑ = 3.81 eV Å² × k² over that rise. These masses are the fitted series' at this one point, and the next section's average over all the warm carriers. A rise that is smaller than the fit's miss of 1.3 meV gives only a rough one.

| Along | Rise (meV) | Mass (mₑ) |
| --- | --- | --- |
| [0 −1 0] | 1.00 | 6.1 |
| [−1 0 0] | 0.30 | 20 |
| [1 1 2] | 0.00 | flat |

The band at the electrons' edge, in eV from that edge, through k = (0, 0.5, 0):

| Distance (Å⁻¹) | Along [0 1 0] | Along [−2 −1 −2] | Along (0.93, 0.14, −0.33) |
| --- | --- | --- | --- |
| −0.24 | 0.0741 | 0.0202 | 0.0141 |
| −0.22 | 0.0692 | 0.0183 | 0.0129 |
| −0.20 | 0.0630 | 0.0162 | 0.0115 |
| −0.18 | 0.0558 | 0.0138 | 0.0100 |
| −0.16 | 0.0478 | 0.0114 | 0.0084 |
| −0.14 | 0.0393 | 0.0091 | 0.0067 |
| −0.12 | 0.0308 | 0.0069 | 0.0052 |
| −0.10 | 0.0226 | 0.0049 | 0.0037 |
| −0.08 | 0.0151 | 0.0032 | 0.0024 |
| −0.06 | 0.0088 | 0.0018 | 0.0014 |
| −0.04 | 0.0040 | 0.0008 | 0.0006 |
| −0.02 | 0.0010 | 0.0001 | 0.0001 |
| 0.00 | −0.0001 | −0.0001 | −0.0001 |
| 0.02 | 0.0010 | 0.0001 | 0.0001 |
| 0.04 | 0.0040 | 0.0008 | 0.0006 |
| 0.06 | 0.0088 | 0.0018 | 0.0014 |
| 0.08 | 0.0151 | 0.0032 | 0.0024 |
| 0.10 | 0.0226 | 0.0049 | 0.0037 |
| 0.12 | 0.0308 | 0.0069 | 0.0052 |
| 0.14 | 0.0393 | 0.0091 | 0.0067 |
| 0.16 | 0.0478 | 0.0114 | 0.0084 |
| 0.18 | 0.0558 | 0.0138 | 0.0100 |
| 0.20 | 0.0630 | 0.0162 | 0.0115 |
| 0.22 | 0.0692 | 0.0183 | 0.0129 |
| 0.24 | 0.0741 | 0.0202 | 0.0141 |

Its rises and masses are found in the same way. A rise that is smaller than the fit's miss gives only a rough mass.

| Along | Rise (meV) | Mass (mₑ) |
| --- | --- | --- |
| [0 1 0] | 4.10 | 1.5 |
| [−2 −1 −2] | 0.90 | 6.8 |
| (0.93, 0.14, −0.33) | 0.70 | 8.7 |

### Effective masses

The mass that counts for conduction averages over every valley and band that the carriers occupy. With one time τ between collisions, σ = ne²τ/m, so the calculated σ/τ and n give the tensor 1/m without any knowledge of τ.

For holes at 300 K, BoltzTraP2 returned these densities and conductivities, with σ/τ in 10¹⁶ S/(m s):

| Fermi level into the band (eV) | Holes per cm³ | xx | xy | xz | yy | yz | zz |
| --- | --- | --- | --- | --- | --- | --- | --- |
| −0.290 | 1.37×10¹⁶ | 0.0018 | −0.0002 | 0.0000 | 0.0034 | 0.0000 | 0.0000 |
| −0.270 | 2.98×10¹⁶ | 0.0039 | −0.0003 | 0.0000 | 0.0075 | 0.0000 | 0.0000 |
| −0.250 | 6.45×10¹⁶ | 0.0086 | −0.0007 | 0.0000 | 0.0162 | −0.0001 | 0.0001 |
| −0.230 | 1.40×10¹⁷ | 0.0186 | −0.0016 | −0.0001 | 0.0350 | −0.0002 | 0.0002 |
| −0.210 | 3.03×10¹⁷ | 0.0402 | −0.0035 | −0.0001 | 0.0760 | −0.0003 | 0.0005 |
| −0.190 | 6.57×10¹⁷ | 0.0872 | −0.0075 | −0.0002 | 0.1646 | −0.0008 | 0.0010 |
| −0.170 | 1.42×10¹⁸ | 0.1888 | −0.0162 | −0.0005 | 0.3566 | −0.0016 | 0.0023 |
| −0.150 | 3.08×10¹⁸ | 0.4088 | −0.0352 | −0.0011 | 0.7722 | −0.0035 | 0.0049 |
| −0.130 | 6.67×10¹⁸ | 0.8837 | −0.0762 | −0.0024 | 1.6700 | −0.0076 | 0.0106 |
| −0.110 | 1.44×10¹⁹ | 1.9045 | −0.1647 | −0.0053 | 3.6019 | −0.0165 | 0.0229 |
| −0.090 | 3.10×10¹⁹ | 4.0777 | −0.3551 | −0.0114 | 7.7244 | −0.0354 | 0.0492 |
| −0.070 | 6.61×10¹⁹ | 8.6093 | −0.7603 | −0.0241 | 16.3663 | −0.0751 | 0.1049 |

Between those rows, the 1.0×10¹⁷ holes per cm³ of a net doping of 10¹⁷ have this σ/τ, in the same unit:

```
    0.013263    -0.001141    -0.000037
   -0.001141     0.025049    -0.000115
   -0.000037    -0.000115     0.000159
```

Dividing by ne²/mₑ = 0.2818, also in that unit, gives 1/m in 1/mₑ:

```
    0.04707    -0.00405    -0.00013
   -0.00405     0.08889    -0.00041
   -0.00013    -0.00041     0.00056
```

Its principal masses are 11 along [0 1 0], 21 along [1 0 0] and over 30 along [1 1 2]. The conductivity mass of grains side by side is their harmonic mean, 22.0 mₑ. The Fermi level lies 0.239 eV from the edge, inside the gap, where one parabolic band of free electrons would hold 2.45×10¹⁵ per cm³. The density-of-states mass is therefore (1.00×10¹⁷/2.45×10¹⁵)^(2/3) = 11.8 mₑ.

With four different tenths of the k-points left out of the fit, though never the two at the edges, the conductivity mass is 21.83, 22.00, 22.01 and 21.92. Its largest change, 0.15 mₑ, is taken as the error from the sampling.

For electrons at 300 K, BoltzTraP2 returned these densities and conductivities, with σ/τ in 10¹⁶ S/(m s):

| Fermi level into the band (eV) | Electrons per cm³ | xx | xy | xz | yy | yz | zz |
| --- | --- | --- | --- | --- | --- | --- | --- |
| −0.283 | 1.03×10¹⁶ | 0.0005 | −0.0013 | 0.0003 | 0.0081 | −0.0003 | 0.0009 |
| −0.263 | 2.23×10¹⁶ | 0.0011 | −0.0027 | 0.0006 | 0.0176 | −0.0007 | 0.0020 |
| −0.243 | 4.83×10¹⁶ | 0.0025 | −0.0059 | 0.0013 | 0.0382 | −0.0015 | 0.0043 |
| −0.223 | 1.05×10¹⁷ | 0.0054 | −0.0128 | 0.0029 | 0.0827 | −0.0032 | 0.0094 |
| −0.203 | 2.27×10¹⁷ | 0.0117 | −0.0278 | 0.0063 | 0.1793 | −0.0070 | 0.0203 |
| −0.183 | 4.92×10¹⁷ | 0.0253 | −0.0603 | 0.0136 | 0.3886 | −0.0152 | 0.0441 |
| −0.163 | 1.07×10¹⁸ | 0.0547 | −0.1307 | 0.0295 | 0.8418 | −0.0329 | 0.0955 |
| −0.143 | 2.31×10¹⁸ | 0.1185 | −0.2830 | 0.0639 | 1.8227 | −0.0712 | 0.2069 |
| −0.123 | 4.99×10¹⁸ | 0.2561 | −0.6118 | 0.1383 | 3.9413 | −0.1538 | 0.4475 |
| −0.103 | 1.08×10¹⁹ | 0.5519 | −1.3184 | 0.2986 | 8.4983 | −0.3317 | 0.9657 |
| −0.083 | 2.32×10¹⁹ | 1.1818 | −2.8222 | 0.6418 | 18.2132 | −0.7108 | 2.0732 |
| −0.063 | 4.95×10¹⁹ | 2.4961 | −5.9569 | 1.3664 | 38.5368 | −1.5036 | 4.4036 |

Between those rows, the 1.0×10¹⁷ electrons per cm³ of a net doping of 10¹⁷ have this σ/τ, in the same unit:

```
    0.005140    -0.012278     0.002771
   -0.012278     0.079067    -0.003087
    0.002771    -0.003087     0.008972
```

Dividing by ne²/mₑ = 0.2818, also in that unit, gives 1/m in 1/mₑ:

```
    0.01824    -0.04357     0.00983
   -0.04357     0.28058    -0.01095
    0.00983    -0.01095     0.03184
```

Its principal masses are 3.5 along [0 1 0], 29 along [2 1 2] and over 30 along (0.93, 0.14, −0.33). The conductivity mass of grains side by side is their harmonic mean, 9.07 mₑ. The Fermi level lies 0.224 eV from the edge, inside the gap, where one parabolic band of free electrons would hold 4.27×10¹⁵ per cm³. The density-of-states mass is therefore (1.00×10¹⁷/4.27×10¹⁵)^(2/3) = 8.18 mₑ.

With four different tenths of the k-points left out of the fit, though never the two at the edges, the conductivity mass is 9.086, 9.092, 9.106 and 9.156. Its largest change, 0.083 mₑ, is taken as the error from the sampling. BoltzTraP2's four fits and sums, for both carriers, took 12 s on 4 CPUs (AMD EPYC).

Hotter carriers reach further from the edge, where a band is no longer a parabola and other valleys begin:

| Carriers | T (K) | Lightest | Middle | Heaviest | Conductivity mass | Density-of-states mass |
| --- | --- | --- | --- | --- | --- | --- |
| holes | 300 | 11.2 | 21.4 | over 30 | 22.0 | 11.8 |
| holes | 600 | 16.2 | over 30 | over 30 | over 30 | 8.92 |
| holes | 900 | 19.3 | over 30 | over 30 | over 30 | 7.29 |
| electrons | 300 | 3.47 | 29.4 | over 30 | 9.07 | 8.18 |
| electrons | 600 | 7.04 | over 30 | over 30 | 17.2 | 7.47 |
| electrons | 900 | 11.8 | over 30 | over 30 | 27.1 | 7.09 |

### The undoped crystal

A band holds carriers as N = 2(m kT/2πħ²)^(3/2) levels at its edge would, with m the density-of-states mass above. Heat then excites nᵢ = √(N_c N_v) exp(−E_g/2kT) of each kind. The gap is 0.958 + 1.435 = 2.393 eV, with the correction from the dielectric-dependent hybrid of r²SCAN, and is kept at its value for atoms at rest. Hybrids differ in how much exact exchange they mix in, and so in the gap. In the calculation of this polymorph's optics, HSE06 widens it by 1.779 − 1.000 = 0.779 eV. That would multiply nᵢ at 300 K by exp((1.435 − 0.779) eV/2kT), which is about 3.2×10⁵, and shows how uncertain nᵢ is.

| T (K) | N_c (per cm³) | N_v (per cm³) | E_g/2kT | nᵢ (per cm³) | Fermi level above the valence top (eV) |
| --- | --- | --- | --- | --- | --- |
| 300 | 5.87×10²⁰ | 1.02×10²¹ | 46.29 | 6.13 | 1.204 |
| 600 | 1.45×10²¹ | 1.89×10²¹ | 23.14 | 1.47×10¹¹ | 1.203 |
| 900 | 2.46×10²¹ | 2.56×10²¹ | 15.43 | 5.00×10¹⁴ | 1.198 |

### Limits

A mass's error bar is its largest change when a tenth of the k-points is left out of the fit. That covers the sampling alone, and not the functional or the model. No Boltzmann mobility is given for holes. The holes' conductivity mass is over 3 electron masses, so they would go only about an atomic spacing between collisions, and band transport doesn't describe them. No Boltzmann mobility is given for electrons. The electrons' conductivity mass is over 3 electron masses, so they would go only about an atomic spacing between collisions, and band transport doesn't describe them. Whether the crystal can be doped is a question for its defects.

## Thermoelectric transport in NaLi6Cr8CuO28 (S38)

The bands are VASP's, in r²SCAN, with a Hubbard U where the polymorph has one.

The values are those of state S38, which stands for the polymorph. The bands, and any rates of scattering, are those of the calculation of the carriers.

### From the bands alone

The Seebeck coefficient S is the mean entropy that a carrier takes with it, over its charge. It depends on how the time between collisions changes with energy, and not on its size, so with few carriers, all of one kind, the bands nearly settle it. Rigid bands are filled to each doping. Two simple models show how much it hangs on the scattering: one time for all carriers, and a rate in proportion to the density of states, as sound waves give. σ/τ is the conductivity for each second of that one time. A mean S is tr(σS)/tr σ, in which each direction counts by its conductivity, so off-diagonal terms can put it outside the three entries shown. The second model's rate can turn the sign of S, which is that model's doing and no prediction. Where heat excites about as many carriers as the doping gives, electrons and holes cancel in S, which then hangs on the gap and on the ratio of their times.

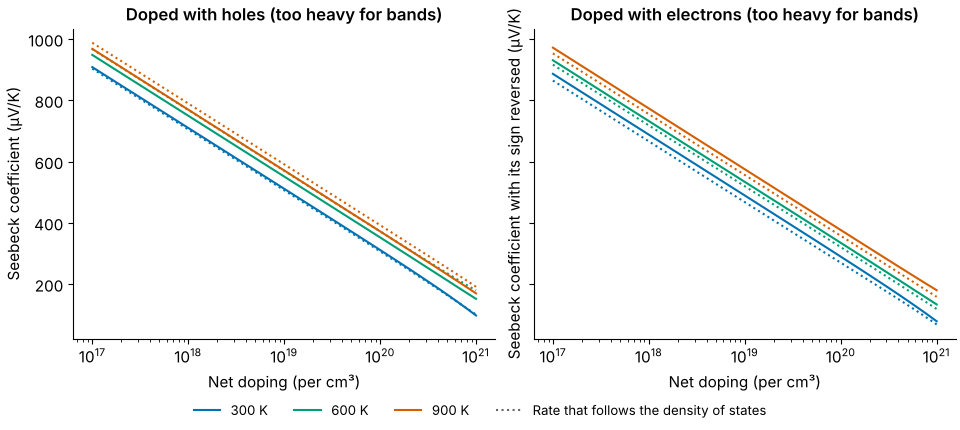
The Seebeck coefficient of NaLi6Cr8CuO28 (S38) from its bands alone, for grains side by side. Solid lines give every carrier the same time between collisions, and dotted ones a rate of scattering in proportion to the density of states. Where the carriers are too heavy for bands, the values are only formal.

With holes, which are too heavy for band transport, so that these are formal values, BoltzTraP2's sums give the following, with S in μV/K:

| T (K) | Net doping per cm³ | Fermi level into the band (eV) | S xx | S yy | S zz | Mean S | Mean S in the second model | σ/τ (S/(m s)) |
| --- | --- | --- | --- | --- | --- | --- | --- | --- |
| 300 | 10¹⁷ | −0.239 | +891 | +917 | +939 | +908 | +903 | 1.28×10¹⁴ |
| 300 | 3×10¹⁷ | −0.210 | +797 | +822 | +844 | +814 | +809 | 3.85×10¹⁴ |
| 300 | 10¹⁸ | −0.179 | +693 | +718 | +741 | +710 | +705 | 1.28×10¹⁵ |
| 300 | 3×10¹⁸ | −0.151 | +598 | +624 | +646 | +615 | +610 | 3.84×10¹⁵ |
| 300 | 10¹⁹ | −0.120 | +494 | +520 | +542 | +511 | +507 | 1.28×10¹⁶ |
| 300 | 3×10¹⁹ | −0.091 | +399 | +425 | +447 | +416 | +412 | 3.82×10¹⁶ |
| 300 | 10²⁰ | −0.059 | +294 | +320 | +342 | +312 | +307 | 1.26×10¹⁷ |
| 300 | 3×10²⁰ | −0.028 | +194 | +223 | +243 | +214 | +210 | 3.60×10¹⁷ |
| 300 | 10²¹ | +0.013 | +70 | +110 | +122 | +98 | +101 | 9.91×10¹⁷ |
| 600 | 10¹⁷ | −0.509 | +906 | +963 | +935 | +948 | +967 | 8.00×10¹³ |
| 600 | 3×10¹⁷ | −0.452 | +811 | +869 | +840 | +854 | +873 | 2.40×10¹⁴ |
| 600 | 10¹⁸ | −0.390 | +707 | +765 | +737 | +750 | +769 | 8.00×10¹⁴ |
| 600 | 3×10¹⁸ | −0.333 | +612 | +670 | +642 | +655 | +674 | 2.40×10¹⁵ |
| 600 | 10¹⁹ | −0.271 | +509 | +566 | +538 | +551 | +570 | 7.98×10¹⁵ |
| 600 | 3×10¹⁹ | −0.214 | +414 | +472 | +443 | +457 | +476 | 2.39×10¹⁶ |
| 600 | 10²⁰ | −0.150 | +308 | +368 | +338 | +353 | +372 | 7.86×10¹⁶ |
| 600 | 3×10²⁰ | −0.091 | +210 | +273 | +239 | +257 | +278 | 2.28×10¹⁷ |
| 600 | 10²¹ | −0.017 | +91 | +169 | +121 | +152 | +179 | 6.68×10¹⁷ |
| 900 | 10¹⁷ | −0.787 | +917 | +981 | +934 | +968 | +988 | 6.21×10¹³ |
| 900 | 3×10¹⁷ | −0.702 | +822 | +886 | +843 | +873 | +893 | 1.86×10¹⁴ |
| 900 | 10¹⁸ | −0.609 | +719 | +783 | +740 | +770 | +790 | 6.21×10¹⁴ |
| 900 | 3×10¹⁸ | −0.524 | +624 | +688 | +645 | +675 | +695 | 1.86×10¹⁵ |
| 900 | 10¹⁹ | −0.430 | +520 | +584 | +541 | +571 | +591 | 6.20×10¹⁵ |
| 900 | 3×10¹⁹ | −0.344 | +425 | +489 | +446 | +476 | +497 | 1.86×10¹⁶ |
| 900 | 10²⁰ | −0.250 | +320 | +385 | +342 | +372 | +393 | 6.13×10¹⁶ |
| 900 | 3×10²⁰ | −0.161 | +222 | +290 | +244 | +277 | +298 | 1.79×10¹⁷ |
| 900 | 10²¹ | −0.054 | +106 | +183 | +128 | +170 | +192 | 5.47×10¹⁷ |

With four different tenths of the k-points left out of the fit, the mean S at 300 K and 10¹⁹ holes per cm³ is +511.2, +511.1, +511.6 and +511.3.

With electrons, which are too heavy for band transport, so that these are formal values, BoltzTraP2's sums give the following, with S in μV/K:

| T (K) | Net doping per cm³ | Fermi level into the band (eV) | S xx | S yy | S zz | Mean S | Mean S in the second model | σ/τ (S/(m s)) |
| --- | --- | --- | --- | --- | --- | --- | --- | --- |
| 300 | 10¹⁷ | −0.224 | −910 | −890 | −920 | −886 | −865 | 3.11×10¹⁴ |
| 300 | 3×10¹⁷ | −0.196 | −815 | −796 | −825 | −792 | −770 | 9.32×10¹⁴ |
| 300 | 10¹⁸ | −0.165 | −711 | −692 | −722 | −688 | −666 | 3.11×10¹⁵ |
| 300 | 3×10¹⁸ | −0.136 | −617 | −597 | −627 | −593 | −571 | 9.31×10¹⁵ |
| 300 | 10¹⁹ | −0.105 | −513 | −493 | −523 | −489 | −468 | 3.10×10¹⁶ |
| 300 | 3×10¹⁹ | −0.076 | −420 | −398 | −429 | −395 | −373 | 9.23×10¹⁶ |
| 300 | 10²⁰ | −0.044 | −319 | −293 | −326 | −290 | −270 | 3.01×10¹⁷ |
| 300 | 3×10²⁰ | −0.013 | −233 | −195 | −234 | −193 | −176 | 8.45×10¹⁷ |
| 300 | 10²¹ | +0.030 | −155 | −78 | −130 | −79 | −68 | 2.17×10¹⁸ |
| 600 | 10¹⁷ | −0.495 | −1029 | −929 | −962 | −931 | −917 | 1.64×10¹⁴ |
| 600 | 3×10¹⁷ | −0.439 | −934 | −834 | −867 | −836 | −822 | 4.92×10¹⁴ |
| 600 | 10¹⁸ | −0.376 | −830 | −730 | −763 | −732 | −718 | 1.64×10¹⁵ |
| 600 | 3×10¹⁸ | −0.319 | −736 | −636 | −668 | −638 | −623 | 4.91×10¹⁵ |
| 600 | 10¹⁹ | −0.257 | −632 | −532 | −565 | −534 | −520 | 1.64×10¹⁶ |
| 600 | 3×10¹⁹ | −0.200 | −538 | −437 | −470 | −439 | −425 | 4.88×10¹⁶ |
| 600 | 10²⁰ | −0.137 | −435 | −333 | −366 | −335 | −321 | 1.60×10¹⁷ |
| 600 | 3×10²⁰ | −0.077 | −342 | −236 | −270 | −239 | −225 | 4.56×10¹⁷ |
| 600 | 10²¹ | −0.004 | −244 | −128 | −163 | −134 | −119 | 1.26×10¹⁸ |
| 900 | 10¹⁷ | −0.784 | −1066 | −963 | −999 | −972 | −953 | 1.04×10¹⁴ |
| 900 | 3×10¹⁷ | −0.699 | −972 | −868 | −904 | −877 | −859 | 3.12×10¹⁴ |
| 900 | 10¹⁸ | −0.606 | −868 | −764 | −800 | −773 | −755 | 1.04×10¹⁵ |
| 900 | 3×10¹⁸ | −0.520 | −773 | −670 | −705 | −679 | −660 | 3.12×10¹⁵ |
| 900 | 10¹⁹ | −0.427 | −669 | −566 | −602 | −575 | −556 | 1.04×10¹⁶ |
| 900 | 3×10¹⁹ | −0.341 | −575 | −471 | −507 | −480 | −462 | 3.11×10¹⁶ |
| 900 | 10²⁰ | −0.247 | −471 | −367 | −403 | −377 | −358 | 1.02×10¹⁷ |
| 900 | 3×10²⁰ | −0.159 | −377 | −272 | −309 | −282 | −263 | 2.96×10¹⁷ |
| 900 | 10²¹ | −0.057 | −273 | −167 | −205 | −180 | −159 | 8.69×10¹⁷ |

With four different tenths of the k-points left out of the fit, the mean S at 300 K and 10¹⁹ electrons per cm³ is −489.4, −489.3, −489.1 and −489.3.

### Limits

The error bar on a Seebeck coefficient from the bands alone is its largest change when a tenth of the k-points is left out of the fit. That covers the sampling alone, and not the functional or the model. No power factor is given for holes. The holes' conductivity mass is over 3 electron masses, so they would go only about an atomic spacing between collisions, and band transport doesn't describe them. No power factor is given for electrons. The electrons' conductivity mass is over 3 electron masses, so they would go only about an atomic spacing between collisions, and band transport doesn't describe them. The holes are so heavy that they may hop, and the Seebeck coefficient of a band then doesn't apply. The electrons are so heavy that they may hop, and the Seebeck coefficient of a band then doesn't apply. The bands are taken as rigid, and as they are at 0 K. Whether the crystal can be doped so far, or survives these temperatures, isn't decided here.
